# Simulated properties of Na3Hg2HN6O19, polymorph S15

The nominal charges in Na3Hg2HN6O19 are Na +1, Hg +2, H +1, N +5 and O -2. A structure search gave the polymorphs and their orderings their names. “The learned potential” is the interatomic potential of that search. These logs supplement a report on the compound, whose other calculations supply the inputs that aren't derived here.

S15, an ordered state, as relaxed in r²SCAN+rVV10 with no U, in fractional coordinates:
P1; a 7.819, b 8.100, c 11.913, α 92.8, β 92.5, γ 91.0
Na 0.921 0.442 0.567
Na 0.587 0.936 0.570
Na 0.654 0.660 0.811
Na 0.270 0.259 0.804
Na 0.848 0.430 0.267
Na 0.326 0.513 0.286
Hg 0.210 0.734 0.029
Hg 0.091 0.013 0.582
Hg 0.492 0.933 0.268
Hg 0.811 0.140 0.013
H 0.492 0.685 0.124
H 0.221 0.287 0.579
N 0.813 0.121 0.379
N 0.117 0.329 0.063
N 0.826 0.994 0.786
N 0.341 0.857 0.784
N 0.573 0.285 0.672
N 0.605 0.624 0.440
N 0.086 0.720 0.433
N 0.367 0.212 0.393
N 0.892 0.765 0.173
N 0.431 0.083 0.028
N 0.666 0.478 0.026
N 0.039 0.590 0.821
O 0.618 0.501 0.374
O 0.064 0.758 0.539
O 0.970 0.632 0.154
O 0.411 0.074 0.433
O 0.288 0.045 0.061
O 0.743 0.408 0.946
O 0.683 0.282 0.599
O 0.000 0.683 0.908
O 0.011 0.273 0.132
O 0.930 0.226 0.401
O 0.209 0.941 0.788
O 0.817 0.896 0.701
O 0.893 0.132 0.786
O 0.412 0.813 0.875
O 0.712 0.142 0.295
O 0.240 0.415 0.100
O 0.357 0.221 0.289
O 0.124 0.827 0.369
O 0.564 0.023 0.079
O 0.771 0.764 0.237
O 0.187 0.545 0.811
O 0.645 0.406 0.114
O 0.712 0.657 0.518
O 0.503 0.151 0.696
O 0.921 0.554 0.752
O 0.529 0.417 0.719
O 0.065 0.571 0.404
O 0.477 0.718 0.427
O 0.336 0.331 0.456
O 0.941 0.893 0.128
O 0.611 0.620 0.012
O 0.454 0.173 0.950
O 0.131 0.254 0.628
O 0.392 0.722 0.166
O 0.404 0.813 0.693
O 0.795 0.999 0.437
O 0.761 0.942 0.875
O 0.089 0.296 0.961
Na has 6 to 8 O at 2.31–2.74 Å (uncounted ones from 2.81); Hg has 2 to 6 O at 2.01–2.67 Å (uncounted ones from 2.57); H has 1 O at 0.97–0.99 Å; N has 3 O at 1.22–1.30 Å.
By those neighbours, the Na polyhedra share corners and edges with one another and form sheets; the Hg polyhedra share corners with one another and form isolated groups; no two H share an anion; no two N share an anion. All the bonds between cations and anions together form a three-dimensional network.

A calculation below may use another cell or other axes, or relax the structure again.

## Thermal expansion and heat capacity of polymorph S15

The phonons here are calculated in the learned interatomic potential that was used for the structure search.

A harmonic crystal doesn't expand. A real one does because its frequencies change with strain, so that straining it can lower the phonons' free energy at the cost of some elastic energy. Two routes are taken. The first expands to first order about the static structure, which gives every direction. The second finds the least of the free energy over several volumes, which also gives the bulk modulus against temperature, but it keeps the static shape of the cell at each volume. Neither includes the change of frequency that the phonons' own amplitudes bring.

### Polymorph S15

The structure (P1, 62 atoms) was taken from DFT and relaxed again in the learned potential, since phonons need a structure at rest in the forces that are used. Its volume went from 12.142 to 12.339 Å³ per atom, a change of 1.6%, and the furthest that an atom moved within the cell was 0.116 Å. The conventional cell is then a = 7.883, b = 8.152 and c = 11.940 Å, with α = 93.3°, β = 92.5° and γ = 91.1°.

The force constants come from moving each of the 62 atoms of the primitive cell by ±0.02 Å along three axes, in a supercell of 3534 atoms whose shortest repeat is 37.0 Å. On a mesh of 8×8×4 wave vectors, which avoids Γ, the frequencies reach 109.64 THz and average 16.47 THz. The lowest is 0.20 THz, so none is imaginary.

The mesh's modes are spread as follows, per atom of the crystal. Each mode is divided among the elements by their shares of its kinetic energy.

| Frequency (THz) | All | H | N | O | Na | Hg |
| --- | --- | --- | --- | --- | --- | --- |
| 0.00 to 3.66 | 0.7099 | 0.0006 | 0.0709 | 0.4016 | 0.0713 | 0.1656 |
| 3.66 to 7.31 | 0.8329 | 0.0009 | 0.0514 | 0.5692 | 0.1949 | 0.0164 |
| 7.31 to 10.97 | 0.1507 | 0.0022 | 0.0106 | 0.1067 | 0.0237 | 0.0075 |
| 10.97 to 14.62 | 0.0161 | 0.0004 | 0.0002 | 0.0139 | 0.0000 | 0.0015 |
| 14.62 to 18.28 | 0.0323 | 0.0013 | 0.0001 | 0.0286 | 0.0000 | 0.0022 |
| 18.28 to 21.93 | 0.2097 | 0.0156 | 0.0113 | 0.1827 | 0.0001 | 0.0000 |
| 21.93 to 25.59 | 0.3871 | 0.0003 | 0.1601 | 0.2265 | 0.0001 | 0.0002 |
| 25.59 to 29.24 | 0.0161 | 0.0145 | 0.0001 | 0.0015 | 0.0000 | 0.0000 |
| 29.24 to 32.90 | 0.1935 | 0.0002 | 0.0087 | 0.1847 | 0.0000 | 0.0000 |
| 32.90 to 36.55 | 0.0323 | 0.0297 | 0.0004 | 0.0021 | 0.0000 | 0.0000 |
| 36.55 to 40.21 | 0.0494 | 0.0000 | 0.0319 | 0.0174 | 0.0000 | 0.0000 |
| 40.21 to 43.86 | 0.1930 | 0.0005 | 0.1338 | 0.0586 | 0.0000 | 0.0000 |
| 43.86 to 47.52 | 0.1447 | 0.0002 | 0.1011 | 0.0433 | 0.0000 | 0.0000 |
| 98.69 to 102.34 | 0.0161 | 0.0152 | 0.0000 | 0.0010 | 0.0000 | 0.0000 |
| 106.00 to 109.65 | 0.0161 | 0.0152 | 0.0000 | 0.0009 | 0.0000 | 0.0000 |

#### Heat capacity and entropy

With x = hν/kT, a mode adds k·x²eˣ/(eˣ − 1)² to the heat capacity, k[x/(eˣ − 1) − ln(1 − e⁻ˣ)] to the entropy, and hν/2 + kT ln(1 − e⁻ˣ) to the free energy. These are averaged over the mesh, and given per atom. The mean square frequency is 563.08 THz², which corresponds to a Debye temperature of (h/k)·√(5⟨ν²⟩/3) = 1470 K.

| T (K) | Free energy (meV) | Energy (meV) | Entropy (k) | Cv (k) | Cv (J/(g K)) |
| --- | --- | --- | --- | --- | --- |
| 0 | 102.14 | 102.14 | 0.0000 | 0.0000 | 0.0000 |
| 30 | 102.01 | 102.43 | 0.1629 | 0.3141 | 0.0942 |
| 40 | 101.82 | 102.77 | 0.2762 | 0.4822 | 0.1446 |
| 50 | 101.53 | 103.26 | 0.4014 | 0.6443 | 0.1933 |
| 75 | 100.31 | 105.03 | 0.7290 | 0.9741 | 0.2922 |
| 100 | 98.40 | 107.38 | 1.0417 | 1.1953 | 0.3586 |
| 125 | 95.85 | 110.12 | 1.3255 | 1.3451 | 0.4035 |
| 150 | 92.71 | 113.15 | 1.5810 | 1.4565 | 0.4369 |
| 200 | 84.91 | 119.81 | 2.0249 | 1.6318 | 0.4895 |
| 250 | 75.35 | 127.18 | 2.4056 | 1.7834 | 0.5350 |
| 300 | 64.25 | 135.16 | 2.7432 | 1.9214 | 0.5764 |
| 350 | 51.76 | 143.71 | 3.0489 | 2.0460 | 0.6138 |
| 400 | 38.01 | 152.77 | 3.3295 | 2.1565 | 0.6469 |
| 450 | 23.10 | 162.28 | 3.5892 | 2.2533 | 0.6760 |
| 500 | 7.10 | 172.17 | 3.8311 | 2.3373 | 0.7012 |
| 600 | −27.84 | 192.92 | 4.2697 | 2.4725 | 0.7417 |
| 700 | −66.34 | 214.69 | 4.6588 | 2.5732 | 0.7719 |
| 800 | −108.02 | 237.20 | 5.0076 | 2.6490 | 0.7947 |
| 900 | −152.55 | 260.29 | 5.3231 | 2.7070 | 0.8121 |
| 1000 | −199.68 | 283.82 | 5.6107 | 2.7521 | 0.8256 |

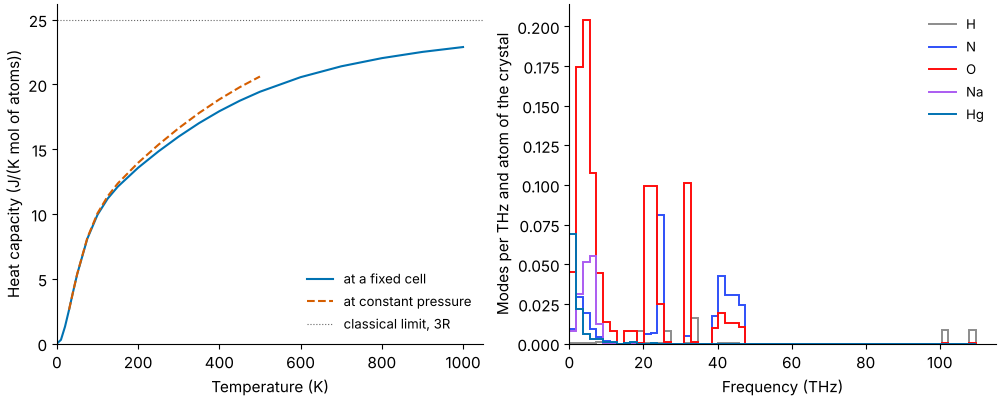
The lattice's heat capacity in S15 (left), and the density of the phonons from which it comes, divided among the elements by their shares of each mode's kinetic energy (right). The curve at constant pressure ends before the strain from warming passes 1.7% in the mean or 3% in one direction.

#### Stiffness

The cell was strained by ±0.6% in each of the six Voigt directions, with shears as engineering strains, and its atoms were relaxed each time. x, y and z are the Cartesian axes in which the conventional cell's unit vectors are a = (1.000, 0.000, 0.000), b = (−0.020, 1.000, 0.000), c = (−0.044, −0.059, 0.997). Stresses are in GPa, and positive in tension.

| Strain | xx | yy | zz | yz | xz | xy | Energy (meV/atom) | Largest shift (Å) |
| --- | --- | --- | --- | --- | --- | --- | --- | --- |
| +xx | 0.174 | 0.109 | 0.115 | 0.012 | −0.004 | 0.002 | 0.039 | 0.022 |
| −xx | −0.183 | −0.114 | −0.119 | −0.012 | 0.006 | −0.004 | 0.040 | 0.022 |
| +yy | 0.108 | 0.230 | 0.128 | 0.018 | −0.012 | −0.001 | 0.052 | 0.020 |
| −yy | −0.115 | −0.242 | −0.135 | −0.018 | 0.012 | 0.000 | 0.054 | 0.020 |
| +zz | 0.114 | 0.129 | 0.243 | 0.023 | 0.017 | 0.009 | 0.055 | 0.022 |
| −zz | −0.120 | −0.134 | −0.253 | −0.024 | −0.018 | −0.010 | 0.056 | 0.022 |
| +yz | 0.012 | 0.018 | 0.023 | 0.069 | 0.010 | 0.003 | 0.016 | 0.015 |
| −yz | −0.012 | −0.018 | −0.024 | −0.069 | −0.010 | −0.004 | 0.014 | 0.015 |
| +xz | −0.006 | −0.013 | 0.017 | 0.010 | 0.071 | 0.001 | 0.015 | 0.014 |
| −xz | 0.004 | 0.012 | −0.018 | −0.010 | −0.071 | −0.002 | 0.015 | 0.014 |
| +xy | 0.002 | −0.001 | 0.009 | 0.004 | 0.002 | 0.069 | 0.014 | 0.010 |
| −xy | −0.004 | 0.000 | −0.010 | −0.003 | −0.002 | −0.070 | 0.014 | 0.010 |

Each column of the stiffness is the difference between two such stresses over 0.012. So C₁₁ = (0.174 − (−0.183))/0.012 = 29.7 GPa. Making the matrix symmetric and giving it the relaxed structure's symmetry changes no entry by more than 0.1 GPa.

| C (GPa) | xx | yy | zz | yz | xz | xy |
| --- | --- | --- | --- | --- | --- | --- |
| xx | 29.7 | 18.5 | 19.5 | 2.0 | −0.8 | 0.5 |
| yy | 18.5 | 39.4 | 21.9 | 3.0 | −2.0 | −0.1 |
| zz | 19.5 | 21.9 | 41.3 | 3.9 | 3.0 | 1.5 |
| yz | 2.0 | 3.0 | 3.9 | 11.5 | 1.7 | 0.6 |
| xz | −0.8 | −2.0 | 3.0 | 1.7 | 11.9 | 0.3 |
| xy | 0.5 | −0.1 | 1.5 | 0.6 | 0.3 | 11.6 |

Its least eigenvalue is 9.2 GPa, so it resists every strain. Its inverse is the compliance S, and one over the sum of S's upper left nine entries is the static bulk modulus under even pressure, 24.0 GPa.

#### Grüneisen parameters

The force constants were calculated again in each of the twelve strained cells. A mode with eigenvector e and angular frequency ω then has γᵢ = −⟨e|∂D/∂εᵢ|e⟩/(2ω²) = −∂ln ω/∂εᵢ, where D is the dynamical matrix, and its volume parameter is the mean of γ along x, y and z. The optical modes at Γ are these. Modes within 0.005 THz share their mean. No separate long-range electric term is added to the phonons, so the splitting of longitudinal from transverse optical modes is missing at Γ and rough near it.

| Mode | THz | Mostly | γ xx | γ yy | γ zz | γ volume |
| --- | --- | --- | --- | --- | --- | --- |
| 4 | 0.87 | Hg 75% | 1.77 | 1.15 | 1.35 | 1.43 |
| 5 | 0.96 | Hg 67% | 2.27 | 1.55 | 0.30 | 1.37 |
| 6 | 1.07 | Hg 73% | 1.10 | 3.02 | 2.11 | 2.08 |
| 7 | 1.18 | Hg 70% | 0.90 | 0.03 | 1.55 | 0.83 |
| 8 | 1.33 | Hg 74% | 0.51 | 0.58 | 1.03 | 0.71 |
| 9 | 1.41 | O 48% | 2.67 | 1.99 | 1.45 | 2.04 |
| 10 | 1.46 | Hg 61% | 1.34 | 0.65 | 1.10 | 1.03 |
| 11 | 1.57 | Hg 49% | 1.45 | 1.94 | 0.65 | 1.35 |
| 12 | 1.57 | Hg 44% | 2.27 | 1.67 | 1.19 | 1.71 |
| 13 | 1.65 | O 40% | 0.84 | 0.85 | 1.67 | 1.12 |
| 14 | 1.71 | O 62% | 2.20 | 0.60 | 2.69 | 1.83 |
| 15 | 1.76 | O 49% | 1.35 | 0.48 | 1.19 | 1.01 |
| 16 | 1.91 | O 65% | 3.36 | 1.82 | 1.29 | 2.16 |
| 17 | 1.96 | O 59% | 2.59 | 1.87 | 1.19 | 1.88 |
| 18 | 2.03 | O 66% | 1.80 | 0.48 | −1.08 | 0.40 |
| 19 | 2.08 | O 51% | 1.30 | 0.66 | 1.93 | 1.30 |
| 20 | 2.18 | O 67% | 1.69 | 0.76 | 0.99 | 1.15 |
| 21 | 2.30 | O 57% | 0.98 | 1.42 | 0.87 | 1.09 |
| 22 | 2.41 | O 66% | 1.95 | 1.14 | 1.29 | 1.46 |
| 23 | 2.43 | O 56% | 1.58 | 1.13 | 0.63 | 1.12 |
| 24 | 2.46 | O 69% | 1.48 | 0.82 | 1.63 | 1.31 |
| 25 | 2.51 | O 78% | 2.20 | 1.32 | 1.45 | 1.66 |
| 26 | 2.53 | O 72% | 1.99 | 1.87 | 2.32 | 2.06 |
| 27 | 2.64 | O 73% | 2.32 | 1.74 | 0.68 | 1.58 |
| 28 | 2.72 | O 65% | 2.02 | 0.72 | 0.72 | 1.15 |
| 29 | 2.78 | O 65% | 1.79 | 1.50 | 1.25 | 1.51 |
| 30 | 2.85 | O 66% | 1.62 | 2.05 | 2.35 | 2.01 |
| 31 | 2.91 | O 67% | 1.68 | 1.31 | 1.70 | 1.56 |
| 32 | 2.99 | O 73% | 1.58 | 1.10 | 1.36 | 1.35 |
| 33 | 3.01 | O 72% | 2.22 | 1.93 | 0.93 | 1.69 |
| 34 | 3.06 | O 66% | 2.00 | 3.42 | −0.53 | 1.63 |
| 35 | 3.15 | O 71% | 1.72 | 0.92 | 1.34 | 1.32 |
| 36 | 3.16 | O 72% | 2.18 | 1.70 | 1.55 | 1.81 |
| 37 | 3.26 | O 74% | 1.76 | 1.41 | 1.69 | 1.62 |
| 38 | 3.29 | O 76% | 1.85 | 1.38 | 1.25 | 1.49 |
| 39 | 3.35 | O 75% | 1.66 | 1.48 | 1.41 | 1.52 |
| 40 | 3.36 | O 73% | 1.51 | 0.89 | 1.36 | 1.25 |
| 41 | 3.48 | O 73% | 2.34 | 1.73 | 1.54 | 1.87 |
| 42 | 3.50 | O 67% | 1.46 | 2.19 | 1.28 | 1.64 |
| 43 | 3.57 | O 73% | 2.11 | 1.42 | 2.12 | 1.88 |
| 44 | 3.61 | O 68% | 1.82 | 1.98 | 1.07 | 1.62 |
| 45 | 3.67 | O 64% | 1.00 | 1.54 | 1.48 | 1.34 |
| 46 | 3.72 | O 70% | 1.60 | 1.65 | 1.27 | 1.51 |
| 47 | 3.78 | O 79% | 1.48 | 0.99 | 1.34 | 1.27 |
| 48 | 3.82 | O 68% | 2.11 | 0.61 | 1.74 | 1.48 |
| 49 | 3.85 | O 65% | 1.42 | 1.97 | 1.43 | 1.61 |
| 50 | 3.93 | O 71% | 1.51 | 1.27 | 1.23 | 1.34 |
| 51 | 3.99 | O 77% | 1.64 | 2.35 | 1.48 | 1.82 |
| 52 | 4.02 | O 76% | 1.15 | 1.26 | 1.13 | 1.18 |
| 53 | 4.10 | O 71% | 0.99 | 2.05 | 0.93 | 1.32 |
| 54 | 4.14 | O 78% | 1.01 | 1.29 | 1.29 | 1.20 |
| 55 | 4.17 | O 83% | 1.11 | 1.50 | 1.09 | 1.23 |
| 56 | 4.24 | O 80% | 1.13 | 1.21 | 1.43 | 1.25 |
| 57 | 4.25 | O 80% | 1.56 | 0.76 | 0.73 | 1.02 |
| 58 | 4.34 | O 75% | 1.36 | 1.44 | 1.38 | 1.39 |
| 59 | 4.39 | O 77% | 1.38 | 1.36 | 1.01 | 1.25 |
| 60 | 4.46 | O 64% | 1.29 | 1.61 | 1.58 | 1.49 |
| 61 | 4.48 | O 71% | 1.18 | 1.54 | 1.23 | 1.32 |
| 62 | 4.52 | O 64% | 2.14 | 2.40 | 1.46 | 2.00 |
| 63 | 4.62 | O 76% | 1.46 | 1.21 | 1.34 | 1.34 |
| 64 | 4.70 | O 80% | 1.08 | 1.14 | 1.51 | 1.24 |
| 65 | 4.73 | O 77% | 1.45 | 1.24 | 1.27 | 1.32 |
| 66 | 4.80 | O 76% | 1.44 | 1.26 | 1.68 | 1.46 |
| 67 | 4.89 | O 72% | 0.67 | 1.60 | 1.19 | 1.16 |
| 68 | 4.93 | O 74% | 1.09 | 1.75 | 1.24 | 1.36 |
| 69 | 4.96 | O 73% | 1.05 | 1.70 | 1.67 | 1.47 |
| 70 | 5.08 | O 65% | 1.09 | 1.48 | 1.74 | 1.44 |
| 71 | 5.10 | O 55% | 0.82 | 2.20 | 1.69 | 1.57 |
| 72 | 5.14 | O 68% | 1.04 | 1.33 | 1.70 | 1.36 |
| 73 | 5.23 | O 58% | 1.44 | 1.79 | 2.19 | 1.81 |
| 74 | 5.33 | O 76% | 1.23 | 1.58 | 1.56 | 1.46 |
| 75 | 5.35 | O 65% | 1.04 | 2.10 | 1.49 | 1.54 |
| 76 | 5.44 | O 74% | 1.49 | 1.37 | 1.62 | 1.49 |
| 77 | 5.56 | O 78% | 1.15 | 1.55 | 0.96 | 1.22 |
| 78 | 5.58 | O 68% | 1.12 | 1.57 | 1.46 | 1.38 |
| 79 | 5.61 | O 79% | 1.51 | 1.59 | 1.46 | 1.52 |
| 80 | 5.72 | O 70% | 1.21 | 1.50 | 1.36 | 1.36 |
| 81 | 5.82 | O 68% | 1.26 | 1.36 | 1.58 | 1.40 |
| 82 | 5.89 | O 62% | 1.11 | 1.31 | 1.44 | 1.29 |
| 83 | 5.93 | O 54% | 1.45 | 1.25 | 1.69 | 1.47 |
| 84 | 5.99 | O 59% | 1.19 | 1.43 | 1.23 | 1.28 |
| 85 | 6.03 | O 68% | 1.11 | 1.93 | 1.66 | 1.57 |
| 86 | 6.15 | O 51% | 1.35 | 1.60 | 2.10 | 1.69 |
| 87 | 6.24 | O 48% | 1.39 | 1.33 | 2.18 | 1.63 |
| 88 | 6.38 | O 64% | 1.44 | 2.01 | 1.65 | 1.70 |
| 89 | 6.43 | Na 49% | 1.81 | 1.52 | 1.82 | 1.72 |
| 90 | 6.50 | Na 54% | 1.90 | 1.77 | 1.57 | 1.75 |
| 91 | 6.62 | O 67% | 1.63 | 1.32 | 2.16 | 1.70 |
| 92 | 6.67 | O 57% | 1.35 | 2.37 | 1.72 | 1.82 |
| 93 | 6.78 | O 68% | 1.76 | 1.81 | 1.66 | 1.74 |
| 94 | 6.85 | O 72% | 1.68 | 1.67 | 1.48 | 1.61 |
| 95 | 7.01 | O 77% | 0.95 | 1.56 | 1.44 | 1.32 |
| 96 | 7.34 | Na 54% | 1.22 | 1.76 | 1.75 | 1.58 |
| 97 | 7.37 | O 58% | 1.15 | 0.56 | 1.55 | 1.08 |
| 98 | 7.58 | O 52% | 1.12 | 0.90 | 1.57 | 1.20 |
| 99 | 7.74 | O 73% | 0.35 | 0.26 | 0.74 | 0.45 |
| 100 | 8.20 | O 81% | 1.41 | 1.43 | 1.82 | 1.55 |
| 101 | 8.38 | O 74% | 0.82 | 1.36 | 1.27 | 1.15 |
| 102 | 8.85 | O 81% | 1.28 | 1.88 | 1.73 | 1.63 |
| 103 | 9.12 | O 76% | 1.75 | 1.12 | 2.37 | 1.75 |
| 104 | 9.48 | O 80% | 0.35 | 0.24 | 0.87 | 0.49 |
| 105 | 9.54 | O 77% | 0.29 | 0.49 | 0.29 | 0.36 |
| 106 | 11.58 | O 87% | 0.99 | 1.07 | 1.10 | 1.05 |
| 107 | 15.46 | O 90% | 0.38 | 0.15 | 0.38 | 0.30 |
| 108 | 17.07 | O 88% | 0.08 | 0.35 | 0.18 | 0.20 |
| 109 | 19.88 | H 91% | 0.38 | 0.61 | 0.73 | 0.58 |
| 110 | 21.28 | O 94% | 0.10 | 0.03 | 0.05 | 0.06 |
| 111 | 21.51 | O 93% | 0.05 | 0.01 | 0.04 | 0.03 |
| 112 | 21.56 | O 93% | 0.06 | 0.06 | 0.15 | 0.09 |
| 113 | 21.59 | O 92% | 0.03 | 0.06 | 0.15 | 0.08 |
| 114 | 21.66 | O 94% | 0.03 | 0.08 | 0.13 | 0.08 |
| 115 | 21.68 | O 94% | 0.05 | 0.05 | 0.15 | 0.08 |
| 116 | 21.72 | O 94% | 0.05 | 0.01 | 0.15 | 0.07 |
| 117 | 21.77 | O 94% | 0.05 | 0.05 | 0.13 | 0.07 |
| 118 | 21.80 | O 94% | 0.03 | 0.06 | 0.13 | 0.07 |
| 119 | 21.82 | O 93% | 0.05 | 0.06 | 0.13 | 0.08 |
| 120 | 21.88 | O 95% | 0.04 | 0.09 | 0.12 | 0.08 |
| 121 | 21.91 | O 93% | 0.02 | 0.05 | 0.08 | 0.05 |
| 122 | 22.04 | O 93% | 0.15 | 0.17 | 0.03 | 0.12 |
| 123 | 22.24 | O 94% | 0.10 | 0.07 | 0.11 | 0.09 |
| 124 | 22.52 | O 94% | 0.04 | 0.18 | −0.04 | 0.06 |
| 125 | 22.66 | O 93% | 0.05 | 0.13 | 0.11 | 0.09 |
| 126 | 22.68 | O 93% | 0.08 | 0.10 | 0.11 | 0.09 |
| 127 | 22.72 | O 93% | 0.14 | 0.12 | 0.08 | 0.11 |
| 128 | 22.89 | O 94% | 0.12 | 0.11 | 0.07 | 0.10 |
| 129 | 22.97 | O 94% | 0.08 | 0.25 | 0.06 | 0.13 |
| 130 | 23.06 | O 94% | 0.14 | 0.13 | 0.06 | 0.11 |
| 131 | 23.16 | O 94% | 0.18 | 0.00 | 0.18 | 0.12 |
| 132 | 23.30 | O 93% | 0.06 | 0.00 | 0.18 | 0.08 |
| 133 | 23.48 | O 94% | 0.03 | 0.18 | 0.06 | 0.09 |
| 134 | 24.26 | N 76% | 0.10 | 0.06 | 0.07 | 0.08 |
| 135 | 24.36 | N 77% | 0.03 | 0.04 | 0.12 | 0.06 |
| 136 | 24.40 | N 77% | 0.05 | 0.10 | −0.01 | 0.04 |
| 137 | 24.47 | N 77% | 0.06 | 0.05 | 0.02 | 0.05 |
| 138 | 24.51 | N 76% | −0.05 | 0.11 | −0.06 | 0.00 |
| 139 | 24.62 | N 77% | 0.03 | 0.02 | 0.05 | 0.04 |
| 140 | 24.62 | N 77% | 0.01 | 0.03 | 0.01 | 0.02 |
| 141 | 24.90 | N 76% | 0.00 | −0.07 | 0.10 | 0.01 |
| 142 | 24.91 | N 77% | −0.02 | 0.01 | 0.03 | 0.01 |
| 143 | 25.07 | N 77% | 0.05 | 0.05 | 0.04 | 0.04 |
| 144 | 25.12 | N 77% | 0.00 | 0.07 | −0.02 | 0.02 |
| 145 | 25.17 | N 76% | −0.01 | 0.01 | 0.01 | 0.00 |
| 146 | 26.86 | H 90% | 0.35 | 0.31 | 0.56 | 0.41 |
| 147 | 31.30 | O 89% | 0.21 | 0.17 | 0.31 | 0.23 |
| 148 | 31.37 | O 90% | 0.21 | 0.17 | 0.30 | 0.23 |
| 149 | 31.44 | O 90% | 0.23 | 0.25 | 0.16 | 0.21 |
| 150 | 31.77 | O 93% | 0.14 | 0.17 | 0.10 | 0.14 |
| 151 | 31.88 | O 94% | 0.07 | 0.28 | 0.03 | 0.13 |
| 152 | 31.89 | O 95% | 0.07 | 0.28 | 0.03 | 0.13 |
| 153 | 32.16 | O 98% | 0.13 | 0.10 | 0.03 | 0.09 |
| 154 | 32.31 | O 99% | 0.06 | −0.01 | 0.17 | 0.08 |
| 155 | 32.40 | O 100% | 0.07 | 0.08 | 0.08 | 0.07 |
| 156 | 32.43 | O 100% | 0.06 | 0.10 | 0.09 | 0.08 |
| 157 | 32.46 | O 100% | 0.09 | 0.06 | 0.07 | 0.08 |
| 158 | 32.68 | O 99% | 0.03 | 0.10 | 0.07 | 0.07 |
| 159 | 33.56 | H 93% | −0.06 | −0.21 | −0.07 | −0.11 |
| 160 | 34.47 | H 92% | −0.42 | 0.24 | −0.05 | −0.08 |
| 161 | 39.40 | N 64% | 0.16 | 0.07 | 0.13 | 0.12 |
| 162 | 39.82 | N 66% | 0.10 | 0.16 | 0.16 | 0.14 |
| 163 | 39.84 | N 64% | 0.09 | 0.11 | 0.15 | 0.12 |
| 164 | 40.09 | N 67% | 0.03 | 0.23 | 0.07 | 0.11 |
| 165 | 40.39 | N 65% | 0.11 | 0.14 | 0.13 | 0.13 |
| 166 | 40.62 | N 68% | 0.13 | 0.08 | 0.19 | 0.13 |
| 167 | 41.00 | N 70% | 0.09 | −0.02 | 0.18 | 0.08 |
| 168 | 41.33 | N 70% | 0.10 | 0.12 | 0.05 | 0.09 |
| 169 | 41.57 | N 71% | 0.10 | 0.15 | 0.15 | 0.13 |
| 170 | 41.69 | N 70% | 0.01 | 0.03 | 0.12 | 0.05 |
| 171 | 42.07 | N 71% | 0.09 | 0.04 | 0.12 | 0.08 |
| 172 | 42.56 | N 71% | 0.06 | 0.12 | 0.07 | 0.08 |
| 173 | 42.75 | N 71% | 0.16 | 0.22 | 0.09 | 0.16 |
| 174 | 43.09 | N 71% | 0.10 | 0.19 | 0.08 | 0.12 |
| 175 | 43.53 | N 70% | 0.08 | 0.13 | 0.00 | 0.07 |
| 176 | 43.80 | N 71% | 0.02 | 0.23 | −0.02 | 0.08 |
| 177 | 44.12 | N 70% | 0.11 | 0.08 | 0.03 | 0.07 |
| 178 | 44.82 | N 70% | 0.04 | 0.13 | 0.14 | 0.10 |
| 179 | 45.24 | N 70% | 0.15 | −0.15 | 0.19 | 0.06 |
| 180 | 45.45 | N 70% | 0.06 | 0.10 | 0.15 | 0.10 |
| 181 | 45.66 | N 70% | −0.02 | 0.00 | 0.17 | 0.05 |
| 182 | 46.07 | N 70% | 0.01 | 0.02 | 0.04 | 0.02 |
| 183 | 46.38 | N 69% | 0.06 | 0.00 | 0.04 | 0.03 |
| 184 | 46.79 | N 70% | 0.02 | 0.04 | 0.06 | 0.04 |
| 185 | 101.90 | H 94% | 0.13 | −0.17 | −0.09 | −0.04 |
| 186 | 109.58 | H 94% | 0.03 | 0.00 | −0.03 | 0.00 |

Over the whole mesh, with the branches numbered by frequency at each wave vector:

| Branch | Range (THz) | Mean γ | Its standard deviation | Heat capacity at 300 K (k) | Mostly |
| --- | --- | --- | --- | --- | --- |
| 1 | 0.20 to 0.76 | 1.57 | 0.74 | 0.999 | Hg 67% |
| 2 | 0.26 to 0.90 | 1.20 | 0.55 | 0.999 | Hg 62% |
| 3 | 0.44 to 0.99 | 1.23 | 0.48 | 0.998 | Hg 66% |
| 4 | 0.82 to 1.08 | 1.27 | 0.43 | 0.998 | Hg 67% |
| 5 | 0.88 to 1.12 | 1.26 | 0.33 | 0.998 | Hg 67% |
| 6 | 1.03 to 1.23 | 1.27 | 0.42 | 0.997 | Hg 66% |
| 7 | 1.14 to 1.30 | 1.17 | 0.38 | 0.997 | Hg 64% |
| 8 | 1.25 to 1.36 | 1.14 | 0.30 | 0.996 | Hg 63% |
| 9 | 1.33 to 1.43 | 1.32 | 0.28 | 0.996 | Hg 61% |
| 10 | 1.41 to 1.52 | 1.34 | 0.25 | 0.995 | Hg 52% |
| 11 | 1.48 to 1.58 | 1.42 | 0.31 | 0.995 | O 44% |
| 12 | 1.55 to 1.66 | 1.42 | 0.38 | 0.995 | O 50% |
| 13 | 1.61 to 1.71 | 1.37 | 0.34 | 0.994 | O 54% |
| 14 | 1.67 to 1.80 | 1.24 | 0.31 | 0.994 | O 54% |
| 15 | 1.75 to 1.86 | 1.48 | 0.27 | 0.993 | O 58% |
| 16 | 1.83 to 1.96 | 1.53 | 0.28 | 0.992 | O 61% |
| 17 | 1.90 to 2.05 | 1.41 | 0.28 | 0.992 | O 61% |
| 18 | 1.98 to 2.11 | 1.35 | 0.32 | 0.991 | O 60% |
| 19 | 2.05 to 2.16 | 1.38 | 0.25 | 0.991 | O 63% |
| 20 | 2.11 to 2.24 | 1.39 | 0.28 | 0.990 | O 63% |
| 21 | 2.19 to 2.32 | 1.31 | 0.25 | 0.989 | O 63% |
| 22 | 2.25 to 2.39 | 1.36 | 0.23 | 0.989 | O 64% |
| 23 | 2.32 to 2.45 | 1.39 | 0.21 | 0.988 | O 65% |
| 24 | 2.39 to 2.50 | 1.47 | 0.20 | 0.987 | O 66% |
| 25 | 2.45 to 2.54 | 1.51 | 0.21 | 0.987 | O 66% |
| 26 | 2.50 to 2.61 | 1.56 | 0.22 | 0.986 | O 66% |
| 27 | 2.57 to 2.70 | 1.56 | 0.22 | 0.985 | O 66% |
| 28 | 2.64 to 2.76 | 1.66 | 0.21 | 0.985 | O 69% |
| 29 | 2.69 to 2.85 | 1.69 | 0.23 | 0.984 | O 68% |
| 30 | 2.77 to 2.91 | 1.63 | 0.20 | 0.983 | O 68% |
| 31 | 2.83 to 2.95 | 1.59 | 0.27 | 0.982 | O 69% |
| 32 | 2.90 to 3.02 | 1.72 | 0.24 | 0.981 | O 70% |
| 33 | 2.96 to 3.09 | 1.73 | 0.34 | 0.981 | O 70% |
| 34 | 3.05 to 3.14 | 1.80 | 0.33 | 0.980 | O 70% |
| 35 | 3.11 to 3.19 | 1.65 | 0.26 | 0.979 | O 70% |
| 36 | 3.16 to 3.24 | 1.61 | 0.21 | 0.978 | O 71% |
| 37 | 3.20 to 3.29 | 1.60 | 0.19 | 0.978 | O 72% |
| 38 | 3.27 to 3.39 | 1.54 | 0.18 | 0.977 | O 73% |
| 39 | 3.31 to 3.43 | 1.47 | 0.20 | 0.976 | O 73% |
| 40 | 3.36 to 3.46 | 1.46 | 0.18 | 0.976 | O 73% |
| 41 | 3.40 to 3.51 | 1.43 | 0.21 | 0.975 | O 74% |
| 42 | 3.43 to 3.56 | 1.48 | 0.23 | 0.974 | O 73% |
| 43 | 3.51 to 3.62 | 1.47 | 0.21 | 0.973 | O 71% |
| 44 | 3.58 to 3.67 | 1.42 | 0.15 | 0.972 | O 71% |
| 45 | 3.64 to 3.72 | 1.40 | 0.16 | 0.972 | O 71% |
| 46 | 3.68 to 3.78 | 1.34 | 0.17 | 0.971 | O 70% |
| 47 | 3.73 to 3.84 | 1.38 | 0.14 | 0.970 | O 71% |
| 48 | 3.79 to 3.89 | 1.42 | 0.13 | 0.969 | O 72% |
| 49 | 3.85 to 3.93 | 1.36 | 0.14 | 0.968 | O 74% |
| 50 | 3.89 to 3.98 | 1.37 | 0.17 | 0.968 | O 75% |
| 51 | 3.93 to 4.02 | 1.37 | 0.13 | 0.967 | O 77% |
| 52 | 3.99 to 4.08 | 1.37 | 0.13 | 0.966 | O 76% |
| 53 | 4.06 to 4.15 | 1.40 | 0.15 | 0.965 | O 75% |
| 54 | 4.08 to 4.20 | 1.40 | 0.17 | 0.964 | O 77% |
| 55 | 4.15 to 4.25 | 1.35 | 0.18 | 0.963 | O 76% |
| 56 | 4.20 to 4.31 | 1.43 | 0.14 | 0.962 | O 76% |
| 57 | 4.26 to 4.37 | 1.46 | 0.17 | 0.961 | O 76% |
| 58 | 4.32 to 4.43 | 1.37 | 0.16 | 0.960 | O 73% |
| 59 | 4.36 to 4.49 | 1.52 | 0.17 | 0.959 | O 72% |
| 60 | 4.43 to 4.54 | 1.50 | 0.13 | 0.958 | O 72% |
| 61 | 4.48 to 4.59 | 1.50 | 0.18 | 0.957 | O 72% |
| 62 | 4.52 to 4.64 | 1.44 | 0.20 | 0.956 | O 74% |
| 63 | 4.61 to 4.68 | 1.42 | 0.14 | 0.955 | O 74% |
| 64 | 4.67 to 4.74 | 1.37 | 0.14 | 0.954 | O 75% |
| 65 | 4.70 to 4.80 | 1.34 | 0.16 | 0.953 | O 76% |
| 66 | 4.75 to 4.86 | 1.32 | 0.13 | 0.952 | O 76% |
| 67 | 4.83 to 4.93 | 1.36 | 0.11 | 0.951 | O 72% |
| 68 | 4.89 to 4.99 | 1.35 | 0.12 | 0.950 | O 73% |
| 69 | 4.94 to 5.06 | 1.40 | 0.13 | 0.948 | O 70% |
| 70 | 5.00 to 5.11 | 1.44 | 0.13 | 0.947 | O 69% |
| 71 | 5.09 to 5.19 | 1.40 | 0.11 | 0.946 | O 69% |
| 72 | 5.14 to 5.23 | 1.49 | 0.12 | 0.944 | O 68% |
| 73 | 5.20 to 5.28 | 1.54 | 0.13 | 0.943 | O 65% |
| 74 | 5.26 to 5.35 | 1.53 | 0.12 | 0.942 | O 69% |
| 75 | 5.32 to 5.46 | 1.49 | 0.10 | 0.941 | O 70% |
| 76 | 5.40 to 5.53 | 1.39 | 0.13 | 0.939 | O 72% |
| 77 | 5.49 to 5.58 | 1.37 | 0.11 | 0.937 | O 73% |
| 78 | 5.52 to 5.64 | 1.37 | 0.13 | 0.936 | O 73% |
| 79 | 5.62 to 5.71 | 1.46 | 0.14 | 0.934 | O 68% |
| 80 | 5.68 to 5.77 | 1.41 | 0.19 | 0.933 | O 69% |
| 81 | 5.76 to 5.87 | 1.40 | 0.13 | 0.931 | O 65% |
| 82 | 5.86 to 5.97 | 1.43 | 0.15 | 0.929 | O 60% |
| 83 | 5.92 to 6.04 | 1.43 | 0.08 | 0.927 | O 63% |
| 84 | 5.98 to 6.12 | 1.49 | 0.11 | 0.925 | O 61% |
| 85 | 6.04 to 6.17 | 1.56 | 0.09 | 0.924 | O 60% |
| 86 | 6.13 to 6.27 | 1.60 | 0.10 | 0.922 | O 55% |
| 87 | 6.22 to 6.34 | 1.53 | 0.11 | 0.920 | O 56% |
| 88 | 6.29 to 6.41 | 1.54 | 0.10 | 0.918 | O 60% |
| 89 | 6.40 to 6.52 | 1.63 | 0.10 | 0.916 | O 54% |
| 90 | 6.48 to 6.59 | 1.64 | 0.10 | 0.914 | O 53% |
| 91 | 6.56 to 6.70 | 1.69 | 0.10 | 0.912 | O 55% |
| 92 | 6.63 to 6.81 | 1.72 | 0.07 | 0.909 | O 59% |
| 93 | 6.79 to 6.94 | 1.66 | 0.11 | 0.905 | O 62% |
| 94 | 6.85 to 7.01 | 1.63 | 0.09 | 0.903 | O 62% |
| 95 | 7.00 to 7.14 | 1.40 | 0.11 | 0.900 | O 69% |
| 96 | 7.23 to 7.37 | 1.35 | 0.18 | 0.894 | O 47% |
| 97 | 7.28 to 7.52 | 1.31 | 0.28 | 0.891 | O 49% |
| 98 | 7.53 to 7.73 | 1.02 | 0.14 | 0.886 | O 59% |
| 99 | 7.64 to 7.89 | 0.62 | 0.16 | 0.881 | O 68% |
| 100 | 8.19 to 8.28 | 1.50 | 0.05 | 0.867 | O 79% |
| 101 | 8.39 to 8.56 | 1.09 | 0.06 | 0.860 | O 76% |
| 102 | 8.82 to 8.90 | 1.77 | 0.07 | 0.848 | O 80% |
| 103 | 9.05 to 9.13 | 1.75 | 0.06 | 0.841 | O 75% |
| 104 | 9.41 to 9.53 | 0.45 | 0.04 | 0.830 | O 81% |
| 105 | 9.53 to 9.62 | 0.35 | 0.03 | 0.825 | O 77% |
| 106 | 11.57 to 11.61 | 1.06 | 0.01 | 0.757 | O 86% |
| 107 | 15.45 to 15.56 | 0.30 | 0.01 | 0.614 | O 90% |
| 108 | 17.06 to 17.13 | 0.20 | 0.00 | 0.555 | O 88% |
| 109 | 19.81 to 19.96 | 0.56 | 0.02 | 0.458 | H 91% |
| 110 | 21.28 to 21.29 | 0.06 | 0.00 | 0.412 | O 94% |
| 111 | 21.51 to 21.52 | 0.03 | 0.00 | 0.405 | O 93% |
| 112 | 21.55 to 21.56 | 0.09 | 0.00 | 0.403 | O 93% |
| 113 | 21.59 to 21.59 | 0.08 | 0.00 | 0.402 | O 92% |
| 114 | 21.65 to 21.66 | 0.08 | 0.00 | 0.400 | O 94% |
| 115 | 21.68 to 21.70 | 0.08 | 0.00 | 0.399 | O 94% |
| 116 | 21.72 to 21.73 | 0.06 | 0.01 | 0.398 | O 94% |
| 117 | 21.77 to 21.79 | 0.08 | 0.01 | 0.397 | O 94% |
| 118 | 21.80 to 21.80 | 0.07 | 0.01 | 0.396 | O 94% |
| 119 | 21.80 to 21.83 | 0.07 | 0.01 | 0.395 | O 94% |
| 120 | 21.88 to 21.89 | 0.08 | 0.00 | 0.393 | O 95% |
| 121 | 21.91 to 21.92 | 0.05 | 0.00 | 0.392 | O 93% |
| 122 | 22.04 to 22.04 | 0.12 | 0.00 | 0.388 | O 93% |
| 123 | 22.23 to 22.24 | 0.10 | 0.00 | 0.382 | O 94% |
| 124 | 22.52 to 22.52 | 0.06 | 0.00 | 0.374 | O 94% |
| 125 | 22.66 to 22.66 | 0.09 | 0.00 | 0.370 | O 93% |
| 126 | 22.68 to 22.69 | 0.10 | 0.00 | 0.369 | O 93% |
| 127 | 22.71 to 22.72 | 0.12 | 0.00 | 0.368 | O 93% |
| 128 | 22.88 to 22.90 | 0.10 | 0.00 | 0.363 | O 94% |
| 129 | 22.97 to 22.98 | 0.13 | 0.00 | 0.360 | O 94% |
| 130 | 23.06 to 23.07 | 0.11 | 0.00 | 0.358 | O 94% |
| 131 | 23.16 to 23.17 | 0.12 | 0.00 | 0.355 | O 94% |
| 132 | 23.30 to 23.31 | 0.08 | 0.00 | 0.351 | O 93% |
| 133 | 23.48 to 23.49 | 0.09 | 0.00 | 0.346 | O 94% |
| 134 | 24.26 to 24.27 | 0.08 | 0.00 | 0.324 | N 76% |
| 135 | 24.37 to 24.38 | 0.06 | 0.00 | 0.321 | N 77% |
| 136 | 24.39 to 24.41 | 0.05 | 0.00 | 0.320 | N 77% |
| 137 | 24.47 to 24.49 | 0.05 | 0.00 | 0.318 | N 77% |
| 138 | 24.51 to 24.53 | 0.00 | 0.00 | 0.317 | N 76% |
| 139 | 24.62 to 24.62 | 0.02 | 0.01 | 0.314 | N 77% |
| 140 | 24.62 to 24.64 | 0.03 | 0.01 | 0.314 | N 77% |
| 141 | 24.90 to 24.90 | 0.01 | 0.00 | 0.307 | N 76% |
| 142 | 24.91 to 24.92 | 0.01 | 0.00 | 0.306 | N 77% |
| 143 | 25.07 to 25.08 | 0.04 | 0.00 | 0.302 | N 77% |
| 144 | 25.12 to 25.13 | 0.02 | 0.00 | 0.301 | N 77% |
| 145 | 25.17 to 25.18 | 0.00 | 0.00 | 0.300 | N 76% |
| 146 | 26.87 to 26.91 | 0.42 | 0.01 | 0.258 | H 90% |
| 147 | 31.30 to 31.36 | 0.23 | 0.00 | 0.170 | O 89% |
| 148 | 31.34 to 31.38 | 0.23 | 0.00 | 0.169 | O 90% |
| 149 | 31.44 to 31.53 | 0.21 | 0.00 | 0.167 | O 90% |
| 150 | 31.76 to 31.77 | 0.14 | 0.00 | 0.162 | O 93% |
| 151 | 31.86 to 31.89 | 0.13 | 0.00 | 0.161 | O 94% |
| 152 | 31.89 to 31.93 | 0.12 | 0.00 | 0.160 | O 95% |
| 153 | 32.16 to 32.17 | 0.09 | 0.00 | 0.156 | O 98% |
| 154 | 32.30 to 32.32 | 0.07 | 0.00 | 0.154 | O 99% |
| 155 | 32.39 to 32.40 | 0.08 | 0.00 | 0.152 | O 100% |
| 156 | 32.42 to 32.43 | 0.08 | 0.00 | 0.152 | O 100% |
| 157 | 32.46 to 32.47 | 0.07 | 0.00 | 0.151 | O 100% |
| 158 | 32.68 to 32.68 | 0.07 | 0.00 | 0.148 | O 99% |
| 159 | 33.55 to 33.59 | −0.11 | 0.01 | 0.135 | H 93% |
| 160 | 34.37 to 34.54 | −0.08 | 0.01 | 0.124 | H 92% |
| 161 | 39.39 to 39.61 | 0.11 | 0.00 | 0.072 | N 65% |
| 162 | 39.74 to 39.89 | 0.13 | 0.01 | 0.070 | N 65% |
| 163 | 39.86 to 40.02 | 0.13 | 0.01 | 0.069 | N 64% |
| 164 | 40.13 to 40.37 | 0.12 | 0.01 | 0.066 | N 66% |
| 165 | 40.36 to 40.49 | 0.12 | 0.01 | 0.065 | N 65% |
| 166 | 40.50 to 40.86 | 0.11 | 0.01 | 0.063 | N 67% |
| 167 | 40.99 to 41.22 | 0.09 | 0.01 | 0.061 | N 70% |
| 168 | 41.34 to 41.47 | 0.10 | 0.01 | 0.058 | N 70% |
| 169 | 41.57 to 41.79 | 0.13 | 0.02 | 0.057 | N 71% |
| 170 | 41.69 to 41.96 | 0.07 | 0.03 | 0.056 | N 70% |
| 171 | 41.97 to 42.23 | 0.06 | 0.02 | 0.054 | N 70% |
| 172 | 42.44 to 42.62 | 0.10 | 0.01 | 0.052 | N 71% |
| 173 | 42.66 to 42.96 | 0.16 | 0.01 | 0.050 | N 71% |
| 174 | 43.12 to 43.44 | 0.12 | 0.01 | 0.047 | N 70% |
| 175 | 43.48 to 43.83 | 0.07 | 0.01 | 0.045 | N 70% |
| 176 | 43.81 to 44.09 | 0.07 | 0.02 | 0.044 | N 70% |
| 177 | 44.11 to 44.43 | 0.08 | 0.01 | 0.042 | N 70% |
| 178 | 44.73 to 45.02 | 0.10 | 0.01 | 0.039 | N 70% |
| 179 | 45.12 to 45.42 | 0.08 | 0.01 | 0.038 | N 70% |
| 180 | 45.37 to 45.65 | 0.08 | 0.01 | 0.037 | N 70% |
| 181 | 45.66 to 46.05 | 0.05 | 0.01 | 0.035 | N 70% |
| 182 | 46.05 to 46.30 | 0.06 | 0.01 | 0.034 | N 70% |
| 183 | 46.23 to 46.45 | 0.01 | 0.01 | 0.033 | N 69% |
| 184 | 46.80 to 47.04 | 0.05 | 0.01 | 0.031 | N 70% |
| 185 | 101.90 to 102.05 | −0.04 | 0.00 | 0.000 | H 94% |
| 186 | 109.58 to 109.64 | 0.00 | 0.00 | 0.000 | H 94% |

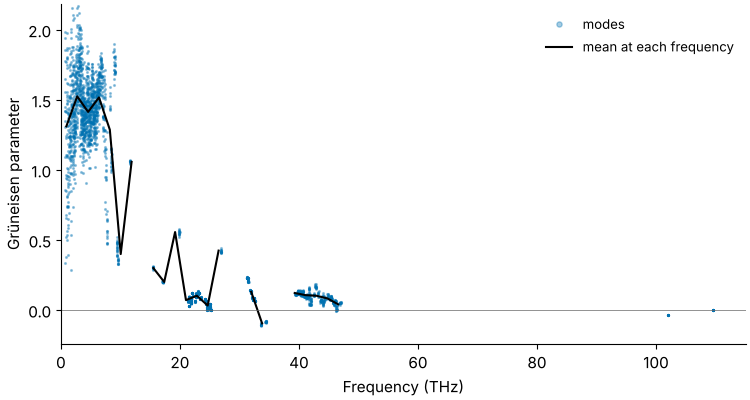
The volume Grüneisen parameters of 2,500 modes of S15 picked at random from the mesh, of which 6 lie outside the plot. A positive one softens as the crystal swells. Modes with a negative one hold 0.3% of the heat capacity at 300 K.

#### Expansion to first order

Warming at a fixed cell builds up a thermal pressure, positive in compression, whose slope with temperature is Σ c·γᵢ/V over the modes, where c is a mode's heat capacity. Letting the cell yield turns that into α = S·Σ c·γ/V. At 300 K, Cv = 1.9214 k per atom and V = 12.339 Å³ per atom, so Cv/V = 2.1499 MPa/K.

| Direction | γ, weighted by heat capacity | Thermal pressure's slope (MPa/K) | α (10⁻⁶/K) |
| --- | --- | --- | --- |
| xx | 1.278 | 2.748 | 64.96 |
| yy | 1.226 | 2.635 | 26.66 |
| zz | 1.158 | 2.489 | 15.27 |
| yz | 0.172 | 0.370 | 9.92 |
| xz | −0.066 | −0.142 | −8.00 |
| xy | 0.000 | 0.000 | −4.78 |

The first three add up to a volume coefficient of 106.9×10⁻⁶/K, and the shears are engineering strains. The tensor's principal values are 13.2, 28.2, 65.5×10⁻⁶/K. Zero-point motion alone swells the static cell by 1.46% in volume. The heat capacity at constant pressure adds T·V·α·C·α, which is 0.0782 k per atom at 300 K.

| T (K) | γ = αBV/Cv | α along a (10⁻⁶/K) | along b | along c | α volume | Volume over the static one (%) | Cp (J/(K mol of atoms)) |
| --- | --- | --- | --- | --- | --- | --- | --- |
| 30 | 1.435 | 18.55 | 4.42 | −2.01 | 21.03 | 1.483 | 2.614 |
| 40 | 1.442 | 27.02 | 6.82 | −1.53 | 32.43 | 1.510 | 4.018 |
| 50 | 1.439 | 34.06 | 9.50 | −0.43 | 43.26 | 1.548 | 5.375 |
| 75 | 1.427 | 46.06 | 15.34 | 3.31 | 64.84 | 1.685 | 8.160 |
| 100 | 1.414 | 52.90 | 19.21 | 6.66 | 78.86 | 1.866 | 10.057 |
| 125 | 1.399 | 57.00 | 21.64 | 9.12 | 87.81 | 2.075 | 11.367 |
| 150 | 1.379 | 59.59 | 23.23 | 10.86 | 93.70 | 2.302 | 12.360 |
| 200 | 1.322 | 62.53 | 25.08 | 13.05 | 100.65 | 2.790 | 13.952 |
| 250 | 1.256 | 64.06 | 26.11 | 14.32 | 104.49 | 3.304 | 15.345 |
| 300 | 1.193 | 64.97 | 26.78 | 15.16 | 106.90 | 3.833 | 16.625 |
| 350 | 1.137 | 65.55 | 27.25 | 15.75 | 108.54 | 4.372 | 17.793 |
| 400 | 1.091 | 65.95 | 27.60 | 16.18 | 109.74 | 4.917 | 18.844 |
| 450 | 1.053 | 66.24 | 27.88 | 16.52 | 110.64 | 5.468 | 19.780 |
| 500 | 1.021 | 66.46 | 28.10 | 16.79 | 111.35 | 6.023 | 20.610 |

Under 30 K the mesh is too coarse for the few modes that count. By 600 K the strain from warming has passed 1.7% in the mean or 3% in one direction, and a theory of first order gives no value.

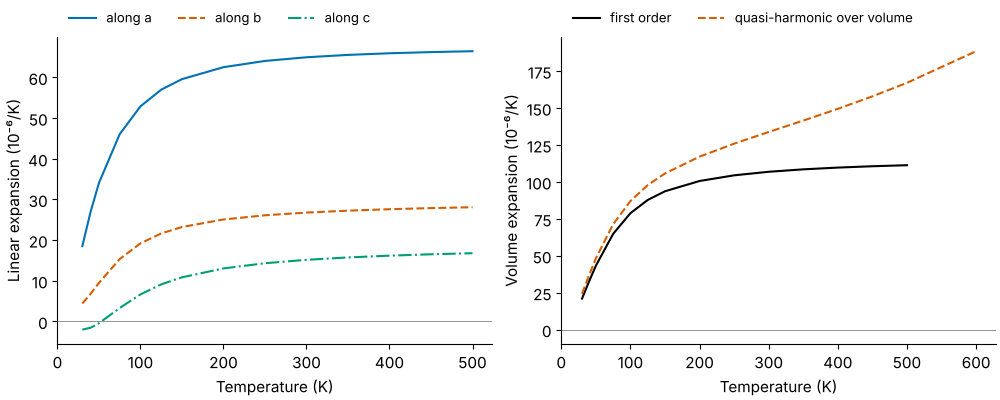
The coefficients of thermal expansion of S15, along the conventional cell's axes to first order (left) and of its volume (right). The first-order curves end before the strain from warming passes 1.7% in the mean or 3% in one direction. The quasi-harmonic curve ends where its least free energy leaves the volumes in the fit, or at 1,000 K.

#### The quasi-harmonic approximation over volume

At each of these volumes the cell's shape and the atoms were relaxed in the static potential, and the phonons were calculated again. Energies are in meV per atom, the static one being measured from the static minimum.

| Change (%) | Volume (Å³/atom) | Static energy | Static pressure (GPa) | Lowest mode (THz) | Mean (THz) | Phonons' free energy at 0 K | 300 K | 600 K | 900 K | In the fit |
| --- | --- | --- | --- | --- | --- | --- | --- | --- | --- | --- |
| −3.5 | 11.907 | 1.24 | 0.966 | 0.20 | 16.627 | 103.15 | 66.75 | −23.21 | −145.73 | yes |
| −2.0 | 12.092 | 0.39 | 0.519 | 0.21 | 16.556 | 102.70 | 65.68 | −25.18 | −148.63 | yes |
| −1.0 | 12.216 | 0.09 | 0.249 | 0.21 | 16.510 | 102.42 | 64.95 | −26.53 | −150.62 | yes |
| 0.0 | 12.339 | 0.00 | 0.000 | 0.20 | 16.465 | 102.14 | 64.25 | −27.84 | −152.55 | yes |
| 1.0 | 12.462 | 0.09 | −0.231 | 0.18 | 16.422 | 101.87 | 63.52 | −29.19 | −154.55 | yes |
| 2.0 | 12.586 | 0.35 | −0.443 | 0.19 | 16.381 | 101.62 | 62.82 | −30.51 | −156.49 | yes |
| 3.5 | 12.771 | 1.03 | −0.728 | 0.19 | 16.323 | 101.26 | 61.78 | −32.47 | −159.40 | yes |
| 5.0 | 12.956 | 2.02 | −0.976 | 0.18 | 16.270 | 100.93 | 60.79 | −34.34 | −162.17 | yes |
| 7.0 | 13.203 | 3.74 | −1.254 | 0.17 | 16.208 | 100.55 | 59.63 | −36.53 | −165.42 | yes |
| 9.5 | 13.511 | 6.42 | −1.512 | 0.15 | 16.135 | 100.09 | 57.97 | −39.73 | −170.18 | yes |

The static energy is fitted by a third-order Birch–Murnaghan curve, which gives the calculated pressures within 0.02 GPa, and the phonons' free energy by a parabola, which misses it at 300 K by at most 0.091 meV per atom. Their sum F is least at the equilibrium volume. There B = V·∂²F/∂V², α = (∂s/∂V)/B with s the entropy, and Cp = Cv + T·V·B·α².

| T (K) | Volume (Å³/atom) | B (GPa) | α volume (10⁻⁶/K) | The same to first order | Cp (J/(K mol of atoms)) |
| --- | --- | --- | --- | --- | --- |
| 0 | 12.5167 | 23.0 | 0.0 | 0.0 | 0.000 |
| 50 | 12.5291 | 22.7 | 48.2 | 43.3 | 5.522 |
| 75 | 12.5484 | 22.3 | 71.4 | 64.8 | 8.321 |
| 100 | 12.5732 | 22.0 | 87.1 | 78.9 | 10.210 |
| 125 | 12.6025 | 21.6 | 97.9 | 87.8 | 11.511 |
| 150 | 12.6346 | 21.1 | 105.8 | 93.7 | 12.497 |
| 200 | 12.7056 | 20.3 | 117.2 | 100.7 | 14.091 |
| 250 | 12.7830 | 19.4 | 125.9 | 104.5 | 15.507 |
| 300 | 12.8664 | 18.5 | 133.8 | 106.9 | 16.827 |
| 350 | 12.9550 | 17.6 | 141.6 | 108.5 | 18.053 |
| 400 | 13.0496 | 16.7 | 149.5 | 109.7 | 19.180 |
| 450 | 13.1503 | 15.8 | 158.0 | 110.6 | 20.214 |
| 500 | 13.2578 | 14.9 | 167.1 | 111.3 | 21.165 |
| 600 | 13.4952 | 13.0 | 188.5 | none | 22.883 |

By 700 K the least free energy has left the volumes in the fit, and no value is given.

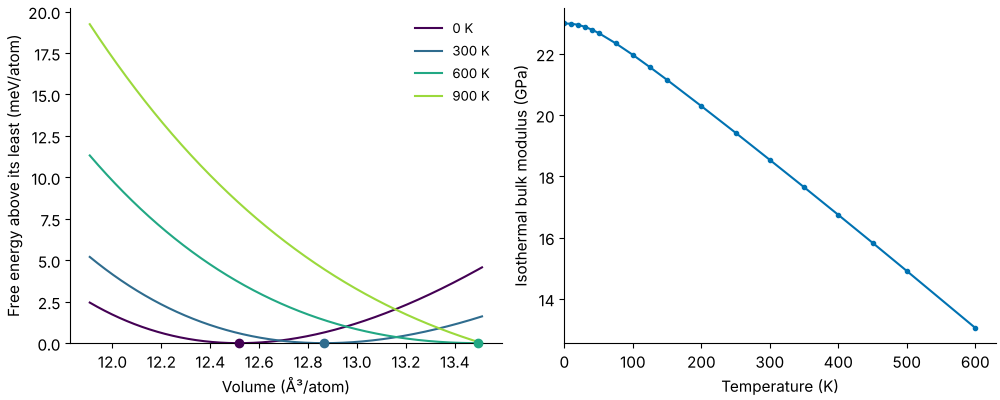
The fitted quasi-harmonic free energy of S15 against volume, each curve measured from its own lowest value, with a dot on each minimum that lies inside the range (left). The bulk modulus is the curvature at the minimum (right).

#### Error bars

The first-order calculation was repeated with a supercell of 1426 atoms, a mesh of 6×6×4 and strains of ±1.0%. Its lowest mode is 0.06i THz. At 300 K the two runs give the following.

| Run | α along a (10⁻⁶/K) | along b | along c | α volume | γ = αBV/Cv | Static B (GPa) | Cp (J/(K mol of atoms)) | Entropy (J/(K mol of atoms)) |
| --- | --- | --- | --- | --- | --- | --- | --- | --- |
| Main | 64.97 | 26.78 | 15.16 | 106.90 | 1.19 | 23.99 | 16.63 | 22.81 |
| Repeated | 60.11 | 26.17 | 19.83 | 106.59 | 1.19 | 23.99 | 16.62 | 22.82 |

The fit over volume was repeated without an outer volume.

| Fit | B (GPa) | α volume (10⁻⁶/K) |
| --- | --- | --- |
| All volumes | 18.54 | 133.84 |
| Without the smallest | 18.67 | 132.96 |
| Without the largest | 19.31 | 126.25 |

| Value | Source | Arithmetic | Change |
| --- | --- | --- | --- |
| Volume expansion, first order (10⁻⁶/K) | supercell, mesh and strain | 106.59 − 106.90 | −0.31 |
| Volume expansion, first order (10⁻⁶/K) | the two theories | 133.84 − 106.90 | 26.94 |
| Volume expansion, quasi-harmonic over volume (10⁻⁶/K) | the two theories | 106.90 − 133.84 | −26.94 |
| Volume expansion, quasi-harmonic over volume (10⁻⁶/K) | the fit's range | 126.25 − 133.84 | −7.59 |
| Grüneisen parameter, αBV/Cv | supercell, mesh and strain | 1.19 − 1.19 | 0.00 |
| Grüneisen parameter, αBV/Cv | the two theories | 26.94 × 0.0112, which is BV/Cv in 10⁶ K | 0.30 |
| Cp (J/(K mol of atoms)) | supercell, mesh and strain | 16.62 − 16.63 | −0.01 |
| Cp (J/(K mol of atoms)) | the expansion's bar | 2 × 26.94/106.90 × 0.65, which is Cp − Cv | 0.33 |
| Vibrational entropy (J/(K mol of atoms)) | supercell, mesh and strain | 22.82 − 22.81 | 0.01 |
| Static bulk modulus (GPa) | supercell, mesh and strain | 23.99 − 23.99 | 0.00 |
| Bulk modulus, quasi-harmonic over volume (GPa) | the fit's range | 19.31 − 18.54 | 0.77 |

A value's bar is the root of the sum of the squares of its changes, and at least one in the last place that is printed.

### The polymorph's values

| At 300 K | Value | Error bar | The bar covers |
| --- | --- | --- | --- |
| Volume expansion, first order (10⁻⁶/K) | 106.9 | ±26.9 | supercell, mesh and strain; the two theories |
| Volume expansion, quasi-harmonic over volume (10⁻⁶/K) | 133.8 | ±28.0 | the two theories; the fit's range |
| Grüneisen parameter, αBV/Cv | 1.19 | ±0.30 | supercell, mesh and strain; the two theories |
| Cp (J/(K mol of atoms)) | 16.63 | ±0.33 | supercell, mesh and strain; the expansion's bar |
| Vibrational entropy (J/(K mol of atoms)) | 22.81 | ±0.01 | supercell, mesh and strain |
| Static bulk modulus (GPa) | 24.0 | ±0.1 | supercell, mesh and strain |
| Bulk modulus, quasi-harmonic over volume (GPa) | 18.5 | ±0.8 | the fit's range |
| Cp (J/(g K)) | 0.600 | ±0.012 | supercell, mesh and strain; the expansion's bar |
| Debye temperature of the hot limit, from the mean square frequency (K) | 1470 | not calculated | nothing |

The linear expansion of S15 at 300 K, to first order and in 10⁻⁶/K, is:

| Run | Along a | Along b | Along c | Least principal value | Middle | Greatest |
| --- | --- | --- | --- | --- | --- | --- |
| Main | 65.0 | 26.8 | 15.2 | 13.2 | 28.2 | 65.5 |
| Repeated with other settings | 60.1 | 26.2 | 19.8 | 16.1 | 30.1 | 60.5 |

As a test, six supercells were drawn from the harmonic phonons' own distribution of displacements, with zero-point motion. This is the rms force that the harmonic constants miss in them, as a share of the whole, at the first of 100, 300 and 600 K where it passes 40%. The test's supercell is smaller than the phonons', and has harmonic constants of its own. A large share need not shift an element's mean frequency much.

| T (K) | All atoms of S15 | H | N | O | Na | Hg |
| --- | --- | --- | --- | --- | --- | --- |
| 100 | 27% | 51% | 22% | 30% | 33% | 22% |
| 300 | 41% | 43% | 27% | 49% | 54% | 43% |

No bar covers anharmonicity beyond the quasi-harmonic level or the functional's error. In S15 41% of the rms force at 300 K isn't harmonic, so its values at that temperature and above are rough. For H in S15 51% of the rms force isn't harmonic at 100 K, so that element's motion is rough from there. No separate long-range electric term is added to the phonons, so the splitting of longitudinal from transverse optical modes is missing at Γ and rough near it. Values above room temperature assume that the phase survives.

## Inelastic neutron scattering of polymorph S15

The phonons here are calculated in the learned interatomic potential that was used for the structure search.

A neutron that creates a phonon loses that phonon's energy, so the scattering at each momentum transfer Q maps the spectrum. For one mode of angular frequency ω and eigenvector e, the strength is |Σ b·exp(−Q·U·Q/2)·(Q·e)/√m|²·(n + 1)·ħ/(2ω). Σ runs over the primitive cell's N atoms, b is the natural element's coherent scattering length in pymatgen's table, U the atom's mean square displacement, m its mass and n the mode's occupation. The dynamical matrix is taken at Q with the atoms' positions in its phases, so e already holds the phase factor through which the atoms interfere. S(Q, E) is the sum of the strengths in an energy bin, averaged over the directions of Q, and divided by N and by the bin's width. Modes under 0.1 THz are left out.

### Polymorph S15

The phonons are the learned potential's, from a supercell of 3534 atoms. In each of 40 shells of Q, 0.25 1/Å thick, 100 vectors were drawn at random. The table gives S(Q, E) in thousandths of fm² per meV and atom, averaged over ranges of Q in 1/Å. Empty rows are skipped. Below the optical modes the scattering comes from few of the vectors, and is the least sure. Warming fills the low modes, but its thermal factor also weakens every one-phonon line, so the warm spectrum can lie under the cold one at high energies.

| Energy (meV) | 20 K, Q 0 to 2 | 20 K, Q 2 to 4 | 20 K, Q 4 to 6 | 20 K, Q 6 to 8 | 20 K, Q 8 to 10 | 300 K, Q 2 to 10 |
| --- | --- | --- | --- | --- | --- | --- |
| 0.0 to 2.6 | 5.8 | 26.6 | 74.4 | 146.9 | 204.8 | 405.6 |
| 2.6 to 5.2 | 12.4 | 86.6 | 241.9 | 473.9 | 619.0 | 814.8 |
| 5.2 to 7.8 | 13.8 | 81.4 | 227.5 | 418.1 | 536.2 | 480.3 |
| 7.8 to 10.4 | 15.0 | 80.4 | 216.6 | 389.5 | 484.9 | 341.8 |
| 10.4 to 13.0 | 14.7 | 69.6 | 179.0 | 329.7 | 408.9 | 235.0 |
| 13.0 to 15.5 | 14.4 | 66.7 | 173.2 | 316.6 | 384.1 | 192.5 |
| 15.5 to 18.1 | 11.0 | 55.1 | 137.4 | 248.4 | 306.1 | 133.7 |
| 18.1 to 20.7 | 8.6 | 42.9 | 109.9 | 191.8 | 243.0 | 98.3 |
| 20.7 to 23.3 | 6.3 | 30.4 | 77.1 | 135.4 | 170.0 | 63.9 |
| 23.3 to 25.9 | 5.0 | 21.8 | 59.0 | 102.4 | 131.4 | 45.9 |
| 25.9 to 28.5 | 3.8 | 14.0 | 40.0 | 70.2 | 90.0 | 30.4 |
| 28.5 to 31.1 | 2.4 | 7.6 | 24.8 | 45.5 | 53.9 | 18.3 |
| 31.1 to 33.7 | 1.2 | 3.7 | 13.3 | 25.0 | 27.1 | 9.8 |
| 33.7 to 36.3 | 0.8 | 4.7 | 14.1 | 21.5 | 26.9 | 9.4 |
| 36.3 to 38.9 | 0.6 | 4.4 | 13.5 | 19.5 | 25.3 | 9.0 |
| 38.9 to 41.5 | 0.8 | 3.7 | 12.8 | 22.4 | 25.8 | 7.9 |
| 46.6 to 49.2 | 0.2 | 2.1 | 5.5 | 7.1 | 10.5 | 3.7 |
| 62.2 to 64.8 | 0.1 | 1.1 | 3.9 | 6.5 | 8.7 | 2.6 |
| 70.0 to 72.5 | 0.1 | 1.0 | 3.4 | 5.4 | 7.1 | 1.9 |
| 80.3 to 82.9 | 1.0 | 5.4 | 9.3 | 10.4 | 9.8 | 4.2 |
| 85.5 to 88.1 | 0.1 | 0.5 | 3.0 | 4.4 | 4.8 | 1.0 |
| 88.1 to 90.7 | 1.3 | 5.9 | 32.2 | 46.6 | 56.8 | 12.4 |
| 90.7 to 93.3 | 0.3 | 1.5 | 8.5 | 12.6 | 15.2 | 3.6 |
| 93.3 to 95.9 | 0.8 | 3.5 | 19.3 | 29.3 | 35.0 | 8.2 |
| 95.9 to 98.5 | 0.3 | 1.1 | 5.3 | 8.0 | 10.0 | 2.2 |
| 98.5 to 101.0 | 0.3 | 5.5 | 16.4 | 26.3 | 40.0 | 9.5 |
| 101.0 to 103.6 | 0.7 | 10.8 | 32.3 | 51.9 | 75.8 | 18.0 |
| 103.6 to 106.2 | 0.3 | 5.2 | 15.8 | 25.6 | 37.7 | 8.6 |
| 108.8 to 111.4 | 0.7 | 3.9 | 7.8 | 9.4 | 9.3 | 3.9 |
| 127.0 to 129.6 | 0.1 | 0.4 | 1.1 | 2.2 | 2.3 | 0.6 |
| 129.6 to 132.1 | 0.9 | 3.4 | 10.3 | 17.2 | 22.5 | 5.2 |
| 132.1 to 134.7 | 0.9 | 2.4 | 8.9 | 12.3 | 17.1 | 3.8 |
| 134.7 to 137.3 | 0.2 | 0.5 | 1.7 | 2.5 | 3.2 | 0.6 |
| 137.3 to 139.9 | 0.6 | 3.3 | 6.3 | 8.1 | 7.3 | 2.8 |
| 139.9 to 142.5 | 0.3 | 1.9 | 3.8 | 5.6 | 5.5 | 2.0 |
| 142.5 to 145.1 | 0.2 | 1.3 | 2.5 | 3.2 | 3.4 | 1.3 |
| 160.6 to 163.2 | 0.1 | 0.9 | 1.2 | 2.1 | 4.2 | 0.9 |
| 163.2 to 165.8 | 0.3 | 3.8 | 6.5 | 12.7 | 20.5 | 4.4 |
| 165.8 to 168.4 | 0.4 | 4.5 | 7.0 | 12.9 | 22.6 | 4.9 |
| 168.4 to 171.0 | 0.2 | 2.4 | 3.3 | 6.0 | 11.3 | 2.4 |
| 171.0 to 173.6 | 0.3 | 5.2 | 7.7 | 13.9 | 24.8 | 5.4 |
| 173.6 to 176.2 | 0.2 | 3.3 | 5.0 | 9.4 | 15.7 | 3.3 |
| 176.2 to 178.8 | 0.2 | 2.2 | 3.5 | 6.6 | 10.8 | 2.4 |
| 178.8 to 181.4 | 0.2 | 2.7 | 4.1 | 7.3 | 14.0 | 2.9 |
| 181.4 to 184.0 | 0.2 | 3.2 | 4.7 | 8.9 | 15.5 | 3.2 |
| 184.0 to 186.6 | 0.1 | 1.6 | 2.3 | 4.1 | 8.3 | 1.6 |
| 186.6 to 189.1 | 0.2 | 3.2 | 4.9 | 9.3 | 16.3 | 3.4 |
| 189.1 to 191.7 | 0.3 | 3.9 | 6.0 | 10.8 | 20.1 | 4.4 |
| 191.7 to 194.3 | 0.1 | 1.5 | 2.4 | 3.7 | 7.9 | 1.6 |
| 194.3 to 196.9 | 0.0 | 0.5 | 0.7 | 1.4 | 2.4 | 0.5 |
| 419.7 to 422.3 | 0.2 | 1.0 | 2.3 | 3.7 | 3.6 | 1.3 |
| 450.8 to 453.4 | 0.2 | 0.8 | 1.9 | 3.1 | 3.0 | 1.0 |
| 453.4 to 456.0 | 0.0 | 0.0 | 0.0 | 0.0 | 0.0 | 0.0 |

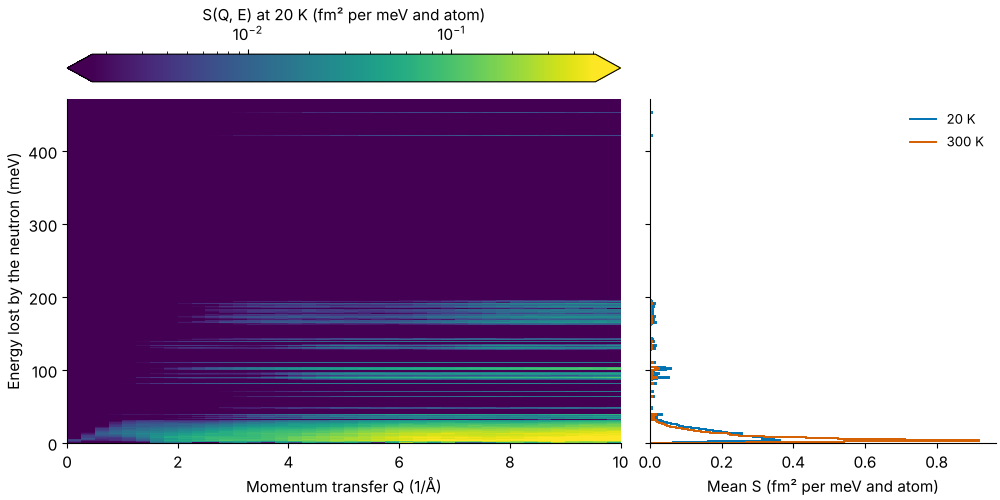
The coherent one-phonon scattering by a powder of S15 at 20 K (left, on a logarithmic scale), and its mean over Q from 2 to 10 1/Å at two temperatures (right). The speckle comes from sampling 100 vectors in each shell of Q.

These are the peaks of the mean spectrum at 20 K. A peak is a bin, 1.30 meV wide, that stands over three combined standard errors above the dip between it and any higher one. The search starts after the first bin that lies wholly above 0.1 THz, and at most the ten highest are listed.

| Energy (meV) | THz | S (fm² per meV and atom) | Standard error of S over ten batches of directions |
| --- | --- | --- | --- |
| 3.2 | 0.78 | 0.3635 | ±0.0037 |
| 13.6 | 3.29 | 0.2561 | ±0.0017 |
| 31.7 | 7.67 | 0.0336 | ±0.0005 |
| 34.3 | 8.30 | 0.0208 | ±0.0004 |
| 36.9 | 8.93 | 0.0199 | ±0.0004 |
| 39.5 | 9.55 | 0.0323 | ±0.0005 |
| 90.0 | 21.77 | 0.0519 | ±0.0005 |
| 95.2 | 23.02 | 0.0249 | ±0.0002 |
| 101.7 | 24.59 | 0.0577 | ±0.0008 |
| 104.3 | 25.22 | 0.0421 | ±0.0004 |

### Limits

As a test, six supercells were drawn from the harmonic phonons' own distribution of displacements, with zero-point motion. This is the rms force that the harmonic constants miss in them, as a share of the whole, at the first of 100, 300 and 600 K where it passes 40%. The test's supercell is smaller than the phonons', and has harmonic constants of its own. A large share need not shift an element's mean frequency much.

| T (K) | All atoms of S15 | H | N | O | Na | Hg |
| --- | --- | --- | --- | --- | --- | --- |
| 100 | 27% | 51% | 22% | 30% | 33% | 22% |
| 300 | 41% | 43% | 27% | 49% | 54% | 43% |

The bars cover the sampling alone. Incoherent scattering, absorption, scattering by several phonons and the modes' widths are left out, as is which Q and E an instrument can reach. In S15 41% of the rms force at 300 K isn't harmonic, so its values at that temperature and above are rough. For H in S15 51% of the rms force isn't harmonic at 100 K, so that element's motion is rough from there. No separate long-range electric term is added to the phonons, so the splitting of longitudinal from transverse optical modes is missing at Γ and rough near it. Neutrons are strongly absorbed by natural Hg, and that absorption is left out. Ordinary hydrogen scatters mostly incoherently, so a measured spectrum would follow its own motion instead.

## Powder patterns and thermal motion of polymorph S15

DFT here is VASP in r²SCAN+rVV10.

The phonons here are calculated in the learned interatomic potential that was used for the structure search.

A powder pattern is how a laboratory would recognise the phase. The lines' places follow from the cell by Bragg's law, λ = 2d sin θ, and their strengths from the structure factor F = Σ f·exp(−2π² g·U·g)·exp(2πi g·r), summed over the atoms. Here g is the reciprocal vector of length 1/d, r an atom's place, U its tensor of mean square displacements, and f its scattering strength. For X-rays f starts at the atomic number and falls with sin θ/λ, and for neutrons it's a fixed length, which doesn't grow with the atomic number. Both come from standard tables for neutral, natural atoms. The wavelength is set to λ = 1.5406 Å (copper Kα₁) throughout.

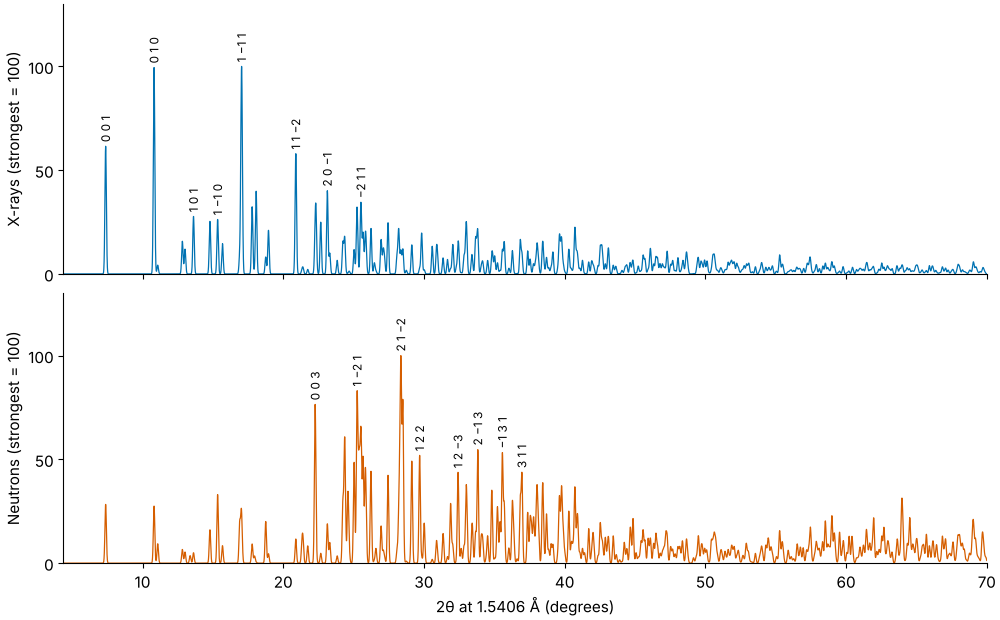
The calculated powder pattern of S15, for X-rays (top) and neutrons (bottom). Lines are given a full width of 0.12°, and some strong peaks are labelled, in the conventional cell of S15, by the reflection that adds the most at their top.

### Polymorph S15

DFT's static cell, in P1, has a = 7.819, b = 8.100 and c = 11.913 Å, with α = 92.8°, β = 92.5° and γ = 91.0°. The thermal strain comes from the learned potential's phonons in twelve strained cells. To first order it is the elastic compliance times Σ E·γ/V, where E is a mode's energy with its zero-point part, γ its Grüneisen tensor and V the volume. At 300 K that gives 2.18%, 0.97% and 0.68% along a, b and c. The cell then has a = 7.990, b = 8.179 and c = 11.994 Å, with α = 92.5°, β = 92.7° and γ = 91.1°, which is 3.9% larger in volume. The fractional coordinates are left as DFT's.

#### Thermal motion

An atom of mass m has U = Σ E·e·e*/(m·ω²), averaged over the mesh's wave vectors and summed over the branches, where E is a mode's energy with its zero-point part and e the atom's part of its eigenvector. These come from the learned potential's harmonic phonons, on a mesh of 8×8×4. A finite mesh misses a little of the longest waves' motion. At 300 K the distinct sites have the following, in Å², with B = 8π²U for the mean.

| Element and Wyckoff letter | x | y | z | Least U | Middle | Greatest | Mean U | B |
| --- | --- | --- | --- | --- | --- | --- | --- | --- |
| H a | 0.4923 | 0.6848 | 0.1239 | 0.0232 | 0.0330 | 0.0415 | 0.0326 | 2.57 |
| H a | 0.2212 | 0.2866 | 0.5790 | 0.0261 | 0.0400 | 0.0498 | 0.0386 | 3.05 |
| N a | 0.8133 | 0.1213 | 0.3793 | 0.0165 | 0.0196 | 0.0246 | 0.0202 | 1.60 |
| N a | 0.1166 | 0.3294 | 0.0625 | 0.0155 | 0.0160 | 0.0226 | 0.0180 | 1.42 |
| N a | 0.8260 | 0.9939 | 0.7859 | 0.0173 | 0.0203 | 0.0283 | 0.0219 | 1.73 |
| N a | 0.3415 | 0.8566 | 0.7845 | 0.0169 | 0.0207 | 0.0259 | 0.0212 | 1.67 |
| N a | 0.5733 | 0.2847 | 0.6715 | 0.0203 | 0.0221 | 0.0279 | 0.0235 | 1.85 |
| N a | 0.6050 | 0.6239 | 0.4400 | 0.0172 | 0.0205 | 0.0235 | 0.0204 | 1.61 |
| N a | 0.0857 | 0.7204 | 0.4333 | 0.0183 | 0.0214 | 0.0284 | 0.0227 | 1.79 |
| N a | 0.3671 | 0.2116 | 0.3928 | 0.0174 | 0.0228 | 0.0247 | 0.0216 | 1.71 |
| N a | 0.8920 | 0.7652 | 0.1726 | 0.0174 | 0.0211 | 0.0237 | 0.0207 | 1.63 |
| N a | 0.4315 | 0.0825 | 0.0284 | 0.0160 | 0.0177 | 0.0201 | 0.0179 | 1.42 |
| N a | 0.6662 | 0.4779 | 0.0255 | 0.0169 | 0.0220 | 0.0236 | 0.0208 | 1.64 |
| N a | 0.0394 | 0.5900 | 0.8209 | 0.0199 | 0.0209 | 0.0212 | 0.0207 | 1.63 |
| O a | 0.6181 | 0.5010 | 0.3741 | 0.0169 | 0.0283 | 0.0498 | 0.0317 | 2.50 |
| O a | 0.0644 | 0.7579 | 0.5391 | 0.0209 | 0.0276 | 0.0360 | 0.0282 | 2.22 |
| O a | 0.9700 | 0.6321 | 0.1543 | 0.0177 | 0.0234 | 0.0415 | 0.0275 | 2.17 |
| O a | 0.4105 | 0.0739 | 0.4329 | 0.0170 | 0.0255 | 0.0353 | 0.0259 | 2.05 |
| O a | 0.2884 | 0.0451 | 0.0615 | 0.0190 | 0.0199 | 0.0347 | 0.0245 | 1.94 |
| O a | 0.7431 | 0.4084 | 0.9463 | 0.0200 | 0.0276 | 0.0453 | 0.0309 | 2.44 |
| O a | 0.6830 | 0.2818 | 0.5986 | 0.0220 | 0.0504 | 0.0661 | 0.0462 | 3.65 |
| O a | 0.0004 | 0.6826 | 0.9082 | 0.0196 | 0.0210 | 0.0414 | 0.0273 | 2.16 |
| O a | 0.0110 | 0.2725 | 0.1319 | 0.0199 | 0.0216 | 0.0281 | 0.0232 | 1.83 |
| O a | 0.9297 | 0.2264 | 0.4014 | 0.0187 | 0.0261 | 0.0520 | 0.0323 | 2.55 |
| O a | 0.2089 | 0.9413 | 0.7878 | 0.0210 | 0.0356 | 0.0425 | 0.0330 | 2.61 |
| O a | 0.8170 | 0.8965 | 0.7010 | 0.0169 | 0.0292 | 0.0515 | 0.0325 | 2.57 |
| O a | 0.8927 | 0.1319 | 0.7861 | 0.0245 | 0.0293 | 0.0600 | 0.0380 | 3.00 |
| O a | 0.4124 | 0.8125 | 0.8747 | 0.0206 | 0.0277 | 0.0297 | 0.0260 | 2.05 |
| O a | 0.7118 | 0.1424 | 0.2952 | 0.0172 | 0.0218 | 0.0408 | 0.0266 | 2.10 |
| O a | 0.2404 | 0.4149 | 0.0996 | 0.0157 | 0.0251 | 0.0374 | 0.0261 | 2.06 |
| O a | 0.3573 | 0.2213 | 0.2887 | 0.0191 | 0.0328 | 0.0507 | 0.0342 | 2.70 |
| O a | 0.1244 | 0.8267 | 0.3692 | 0.0257 | 0.0293 | 0.0465 | 0.0338 | 2.67 |
| O a | 0.5640 | 0.0225 | 0.0794 | 0.0170 | 0.0208 | 0.0325 | 0.0234 | 1.85 |
| O a | 0.7705 | 0.7643 | 0.2369 | 0.0188 | 0.0429 | 0.0539 | 0.0385 | 3.04 |
| O a | 0.1871 | 0.5448 | 0.8111 | 0.0199 | 0.0253 | 0.0528 | 0.0327 | 2.58 |
| O a | 0.6451 | 0.4061 | 0.1144 | 0.0187 | 0.0272 | 0.0364 | 0.0274 | 2.17 |
| O a | 0.7123 | 0.6571 | 0.5178 | 0.0204 | 0.0276 | 0.0563 | 0.0348 | 2.75 |
| O a | 0.5031 | 0.1506 | 0.6964 | 0.0205 | 0.0267 | 0.0432 | 0.0301 | 2.38 |
| O a | 0.9206 | 0.5539 | 0.7522 | 0.0186 | 0.0313 | 0.0446 | 0.0315 | 2.49 |
| O a | 0.5286 | 0.4166 | 0.7194 | 0.0184 | 0.0419 | 0.0731 | 0.0445 | 3.51 |
| O a | 0.0653 | 0.5712 | 0.4044 | 0.0188 | 0.0365 | 0.0395 | 0.0316 | 2.49 |
| O a | 0.4775 | 0.7181 | 0.4265 | 0.0198 | 0.0248 | 0.0315 | 0.0254 | 2.00 |
| O a | 0.3359 | 0.3310 | 0.4564 | 0.0186 | 0.0241 | 0.0600 | 0.0342 | 2.70 |
| O a | 0.9410 | 0.8929 | 0.1275 | 0.0183 | 0.0398 | 0.0504 | 0.0361 | 2.85 |
| O a | 0.6112 | 0.6202 | 0.0124 | 0.0171 | 0.0270 | 0.0556 | 0.0333 | 2.63 |
| O a | 0.4540 | 0.1732 | 0.9504 | 0.0167 | 0.0245 | 0.0370 | 0.0261 | 2.06 |
| O a | 0.1307 | 0.2538 | 0.6276 | 0.0189 | 0.0222 | 0.0237 | 0.0216 | 1.71 |
| O a | 0.3924 | 0.7218 | 0.1659 | 0.0146 | 0.0191 | 0.0203 | 0.0180 | 1.42 |
| O a | 0.4037 | 0.8133 | 0.6935 | 0.0185 | 0.0290 | 0.0678 | 0.0384 | 3.03 |
| O a | 0.7952 | 0.9986 | 0.4368 | 0.0181 | 0.0291 | 0.0337 | 0.0270 | 2.13 |
| O a | 0.7611 | 0.9424 | 0.8754 | 0.0227 | 0.0238 | 0.0415 | 0.0294 | 2.32 |
| O a | 0.0888 | 0.2960 | 0.9609 | 0.0200 | 0.0222 | 0.0466 | 0.0296 | 2.34 |
| Na a | 0.9213 | 0.4423 | 0.5669 | 0.0229 | 0.0274 | 0.0306 | 0.0269 | 2.13 |
| Na a | 0.5866 | 0.9364 | 0.5698 | 0.0177 | 0.0250 | 0.0290 | 0.0239 | 1.89 |
| Na a | 0.6538 | 0.6596 | 0.8110 | 0.0211 | 0.0287 | 0.0377 | 0.0292 | 2.30 |
| Na a | 0.2704 | 0.2594 | 0.8040 | 0.0183 | 0.0217 | 0.0404 | 0.0268 | 2.12 |
| Na a | 0.8483 | 0.4303 | 0.2670 | 0.0179 | 0.0269 | 0.0275 | 0.0241 | 1.90 |
| Na a | 0.3258 | 0.5131 | 0.2865 | 0.0215 | 0.0249 | 0.0441 | 0.0302 | 2.38 |
| Hg a | 0.2097 | 0.7341 | 0.0290 | 0.0155 | 0.0210 | 0.0240 | 0.0202 | 1.59 |
| Hg a | 0.0907 | 0.0132 | 0.5817 | 0.0165 | 0.0252 | 0.0259 | 0.0225 | 1.78 |
| Hg a | 0.4916 | 0.9334 | 0.2676 | 0.0130 | 0.0183 | 0.0386 | 0.0233 | 1.84 |
| Hg a | 0.8106 | 0.1402 | 0.0134 | 0.0163 | 0.0212 | 0.0376 | 0.0250 | 1.97 |

| T (K) | Mean U of H | Mean U of N | Mean U of O | Mean U of Na | Mean U of Hg |
| --- | --- | --- | --- | --- | --- |
| 0 | 0.0176 | 0.0037 | 0.0059 | 0.0055 | 0.0018 |
| 100 | 0.0219 | 0.0080 | 0.0117 | 0.0104 | 0.0078 |
| 200 | 0.0284 | 0.0143 | 0.0209 | 0.0184 | 0.0152 |
| 300 | 0.0356 | 0.0208 | 0.0306 | 0.0268 | 0.0228 |
| 400 | 0.0433 | 0.0274 | 0.0403 | 0.0355 | 0.0303 |
| 600 | 0.0596 | 0.0406 | 0.0600 | 0.0528 | 0.0454 |
| 900 | 0.0853 | 0.0605 | 0.0897 | 0.0790 | 0.0681 |

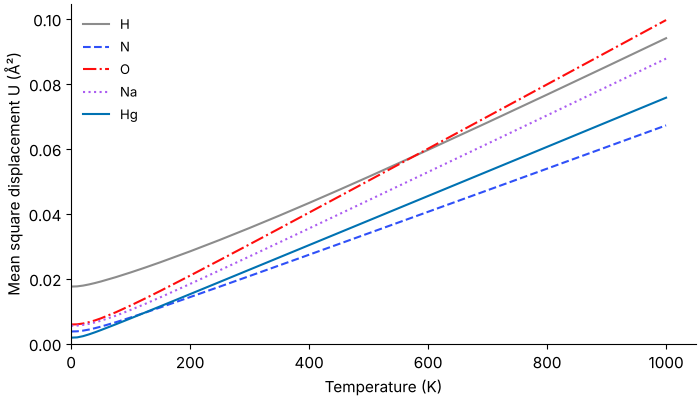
The harmonic mean square displacement along one direction in S15, averaged over directions and over each element's atoms. What remains at 0 K is zero-point motion.

#### The strongest X-ray line, worked through

For 0 1 0, d = 8.1690 Å, so 2θ = 10.82° and sin θ/λ = 0.0612 per Å. Each element's sum is over its atoms in the calculated cell of 62, and holds their phases and thermal factors.

| Element | f (electrons) | Sum, real part | Imaginary part |
| --- | --- | --- | --- |
| H | 0.94 | −0.620 | 0.055 |
| N | 6.67 | 0.119 | 0.112 |
| O | 7.70 | 0.263 | 0.104 |
| Na | 10.40 | −2.494 | 0.456 |
| Hg | 78.40 | 2.433 | −0.543 |

Adding f times each sum gives |F| = 170.9 electrons. The line's strength is |F|² times the number of equivalent reflections, 2, times the Lorentz and polarisation factor (1 + cos²2θ)/(sin²θ·cos θ) = 222.0. Neutrons have the same form without the factor 1 + cos²2θ.

#### Lines

From 2θ = 3.1° to 70°, 576 distinct reflections reach 1% of the strongest for X-rays or for neutrons. These are the 150 strongest. Reflections that overlap are listed apart.

| h k l | d (Å) | 2θ (°) | Equivalents | X-ray F (electrons) | X-ray strength (strongest = 100) | Neutron F (fm) | Neutron strength (strongest = 100) |
| --- | --- | --- | --- | --- | --- | --- | --- |
| 0 0 1 | 11.9684 | 7.38 | 2 | 91.4 | 61.8 | 18.7 | 31.8 |
| 0 1 0 | 8.1690 | 10.82 | 2 | 170.9 | 100.0 | 27.0 | 30.9 |
| 1 0 0 | 7.9788 | 11.08 | 2 | 36.1 | 4.3 | 16.1 | 10.5 |
| 0 1 −1 | 6.8930 | 12.83 | 2 | 80.8 | 15.8 | 15.7 | 7.4 |
| 1 0 −1 | 6.7936 | 13.02 | 2 | 71.4 | 12.0 | 14.3 | 6.0 |
| 1 0 1 | 6.4940 | 13.62 | 2 | 113.9 | 27.8 | 14.5 | 5.6 |
| 0 0 2 | 5.9842 | 14.79 | 2 | 118.4 | 25.5 | 28.2 | 18.1 |
| 1 −1 0 | 5.7722 | 15.34 | 2 | 125.1 | 26.4 | 41.9 | 37.1 |
| 1 1 0 | 5.6456 | 15.68 | 2 | 95.4 | 14.7 | 21.6 | 9.5 |
| 1 1 −1 | 5.2405 | 16.91 | 2 | 75.3 | 7.8 | 34.7 | 21.0 |
| −1 1 1 | 5.2064 | 17.02 | 2 | 197.6 | 53.3 | 35.6 | 21.9 |
| 1 −1 1 | 5.1919 | 17.06 | 2 | 207.8 | 58.6 | 22.9 | 9.0 |
| 1 1 1 | 4.9815 | 17.79 | 2 | 161.6 | 32.5 | 25.6 | 10.4 |
| 1 0 −2 | 4.9036 | 18.08 | 2 | 182.1 | 40.0 | 5.5 | 0.5 |
| 0 1 2 | 4.7272 | 18.76 | 2 | 85.6 | 8.2 | 39.7 | 22.5 |
| 1 0 2 | 4.6789 | 18.95 | 2 | 139.0 | 21.1 | 19.1 | 5.1 |
| 1 1 −2 | 4.2481 | 20.89 | 2 | 255.3 | 58.2 | 33.6 | 13.1 |
| −1 1 2 | 4.1619 | 21.33 | 2 | 45.7 | 1.8 | 30.8 | 10.5 |
| 1 −1 2 | 4.1471 | 21.41 | 2 | 56.4 | 2.7 | 31.7 | 11.1 |
| 0 2 0 | 4.0845 | 21.74 | 2 | 51.8 | 2.2 | 29.6 | 9.4 |
| 0 0 3 | 3.9895 | 22.27 | 2 | 136.6 | 14.6 | 89.5 | 81.8 |
| 1 1 2 | 3.9783 | 22.33 | 2 | 181.1 | 25.5 | 25.2 | 6.4 |
| 0 2 −1 | 3.9198 | 22.67 | 2 | 182.3 | 25.1 | 23.2 | 5.3 |
| 2 0 −1 | 3.8413 | 23.14 | 2 | 236.1 | 40.3 | 47.3 | 21.3 |
| 0 2 1 | 3.8135 | 23.31 | 2 | 118.4 | 10.0 | 34.5 | 11.1 |
| 1 −2 0 | 3.6689 | 24.24 | 2 | 151.6 | 15.1 | 60.9 | 32.1 |
| 0 1 −3 | 3.6501 | 24.37 | 2 | 163.4 | 17.3 | 85.9 | 63.4 |
| 1 0 −3 | 3.6401 | 24.43 | 2 | 27.8 | 0.5 | 31.8 | 8.7 |
| 2 −1 0 | 3.6165 | 24.60 | 2 | 18.4 | 0.2 | 66.7 | 37.5 |
| 2 1 0 | 3.5538 | 25.04 | 2 | 138.9 | 11.8 | 81.8 | 54.6 |
| 1 −2 1 | 3.5256 | 25.24 | 2 | 216.6 | 28.2 | 83.1 | 55.5 |
| 0 1 3 | 3.5229 | 25.26 | 2 | 84.4 | 4.3 | 64.8 | 33.7 |
| 1 2 −1 | 3.5108 | 25.35 | 2 | 41.5 | 1.0 | 65.6 | 34.3 |
| 1 0 3 | 3.5006 | 25.42 | 2 | 30.1 | 0.5 | 72.3 | 41.4 |
| −1 2 1 | 3.4903 | 25.50 | 2 | 162.4 | 15.5 | 44.4 | 15.5 |
| −2 1 1 | 3.4855 | 25.54 | 2 | 189.1 | 21.0 | 83.4 | 54.5 |
| 2 1 −1 | 3.4670 | 25.67 | 2 | 183.3 | 19.5 | 84.9 | 56.0 |
| 0 2 −2 | 3.4465 | 25.83 | 2 | 157.5 | 14.2 | 73.8 | 41.9 |
| 2 −1 1 | 3.4388 | 25.89 | 2 | 132.6 | 10.0 | 46.5 | 16.6 |
| 2 0 −2 | 3.3968 | 26.21 | 2 | 86.6 | 4.2 | 48.4 | 17.5 |
| 1 2 1 | 3.3932 | 26.24 | 2 | 182.0 | 18.4 | 67.6 | 34.0 |
| 2 1 1 | 3.3496 | 26.59 | 2 | 49.8 | 1.3 | 33.0 | 7.9 |
| 0 2 2 | 3.3051 | 26.96 | 2 | 177.7 | 16.6 | 53.2 | 20.0 |
| −1 1 3 | 3.2873 | 27.10 | 2 | 144.0 | 10.7 | 29.9 | 6.3 |
| 2 0 2 | 3.2470 | 27.45 | 2 | 221.8 | 24.8 | 83.4 | 47.6 |
| 1 2 −2 | 3.1748 | 28.08 | 2 | 131.6 | 8.3 | 30.4 | 6.1 |
| 1 1 3 | 3.1618 | 28.20 | 2 | 208.9 | 20.8 | 53.4 | 18.5 |
| 1 −2 2 | 3.1532 | 28.28 | 2 | 67.3 | 2.1 | 76.3 | 37.6 |
| 2 1 −2 | 3.1439 | 28.37 | 2 | 151.0 | 10.7 | 124.8 | 100.0 |
| −2 1 2 | 3.1291 | 28.50 | 2 | 159.8 | 11.9 | 115.9 | 85.6 |
| 2 −1 2 | 3.0623 | 29.14 | 2 | 178.0 | 14.1 | 95.1 | 55.3 |
| 1 2 2 | 3.0061 | 29.69 | 2 | 79.6 | 2.7 | 99.5 | 58.3 |
| 0 0 4 | 2.9921 | 29.84 | 2 | 216.4 | 19.8 | 22.9 | 3.1 |
| 2 1 2 | 2.9744 | 30.02 | 2 | 69.4 | 2.0 | 61.3 | 21.7 |
| 0 2 −3 | 2.9204 | 30.59 | 2 | 183.0 | 13.4 | 19.2 | 2.0 |
| 2 0 −3 | 2.8924 | 30.89 | 2 | 164.6 | 10.6 | 45.0 | 11.1 |
| 0 1 −4 | 2.8513 | 31.35 | 2 | 125.5 | 6.0 | 46.2 | 11.4 |
| 2 −2 1 | 2.8034 | 31.90 | 2 | 76.4 | 2.1 | 76.7 | 30.3 |
| 0 2 3 | 2.7919 | 32.03 | 2 | 146.8 | 7.8 | 39.1 | 7.8 |
| 1 2 −3 | 2.7602 | 32.41 | 2 | 133.6 | 6.3 | 78.5 | 30.8 |
| 1 0 4 | 2.7577 | 32.44 | 2 | 137.2 | 6.6 | 63.8 | 20.3 |
| 2 1 −3 | 2.7409 | 32.65 | 2 | 42.2 | 0.6 | 40.2 | 8.0 |
| 1 −2 3 | 2.7250 | 32.84 | 2 | 137.6 | 6.5 | 41.0 | 8.2 |
| −2 1 3 | 2.7125 | 33.00 | 2 | 233.1 | 18.5 | 81.0 | 31.7 |
| 2 2 1 | 2.7080 | 33.05 | 2 | 169.0 | 9.7 | 58.4 | 16.4 |
| 0 3 −1 | 2.6813 | 33.39 | 2 | 145.8 | 7.0 | 47.6 | 10.7 |
| −1 2 3 | 2.6767 | 33.45 | 2 | 108.7 | 3.9 | 56.0 | 14.8 |
| 3 0 0 | 2.6596 | 33.67 | 2 | 161.8 | 8.5 | 43.8 | 8.9 |
| 1 −1 4 | 2.6526 | 33.76 | 2 | 166.6 | 9.0 | 27.2 | 3.4 |
| 2 −1 3 | 2.6475 | 33.83 | 2 | 229.4 | 16.9 | 113.9 | 59.9 |
| 0 3 1 | 2.6297 | 34.07 | 2 | 100.2 | 3.2 | 51.4 | 12.0 |
| 3 0 −1 | 2.6235 | 34.15 | 2 | 98.8 | 3.1 | 42.1 | 8.0 |
| 1 1 4 | 2.5748 | 34.82 | 2 | 61.0 | 1.1 | 43.3 | 8.2 |
| 2 1 3 | 2.5742 | 34.82 | 2 | 143.1 | 6.2 | 84.2 | 31.0 |
| 1 3 0 | 2.5597 | 35.03 | 2 | 170.3 | 8.7 | 24.7 | 2.6 |
| 3 −1 0 | 2.5456 | 35.23 | 2 | 134.0 | 5.3 | 81.9 | 28.7 |
| 1 3 −1 | 2.5333 | 35.40 | 2 | 75.5 | 1.7 | 72.2 | 22.1 |
| −1 3 1 | 2.5217 | 35.57 | 2 | 139.0 | 5.6 | 86.5 | 31.5 |
| 0 3 −2 | 2.5216 | 35.57 | 2 | 141.8 | 5.8 | 80.5 | 27.2 |
| 3 1 0 | 2.5126 | 35.71 | 2 | 231.1 | 15.3 | 86.0 | 30.9 |
| 3 −1 1 | 2.4735 | 36.29 | 2 | 150.5 | 6.3 | 74.0 | 22.2 |
| 0 2 −4 | 2.4672 | 36.39 | 2 | 46.0 | 0.6 | 60.1 | 14.6 |
| 0 3 2 | 2.4375 | 36.85 | 2 | 245.3 | 16.1 | 91.9 | 33.3 |
| 3 1 1 | 2.4299 | 36.96 | 2 | 189.8 | 9.6 | 109.2 | 46.8 |
| 1 3 −2 | 2.4044 | 37.37 | 2 | 82.4 | 1.8 | 63.1 | 15.3 |
| 1 −3 2 | 2.4043 | 37.37 | 2 | 190.5 | 9.4 | 56.1 | 12.1 |
| 0 0 5 | 2.3937 | 37.54 | 2 | 167.3 | 7.2 | 76.5 | 22.3 |
| 3 0 2 | 2.3875 | 37.65 | 2 | 24.6 | 0.2 | 69.2 | 18.2 |
| 2 2 −3 | 2.3791 | 37.78 | 2 | 136.5 | 4.7 | 75.5 | 21.5 |
| 3 1 −2 | 2.3679 | 37.97 | 2 | 48.7 | 0.6 | 54.7 | 11.2 |
| 0 2 4 | 2.3636 | 38.04 | 2 | 111.8 | 3.1 | 87.1 | 28.3 |
| 2 1 −4 | 2.3635 | 38.04 | 2 | 207.3 | 10.7 | 44.6 | 7.4 |
| −1 3 2 | 2.3575 | 38.14 | 2 | 144.4 | 5.2 | 68.4 | 17.3 |
| −2 2 3 | 2.3423 | 38.40 | 2 | 125.9 | 3.9 | 53.8 | 10.6 |
| 2 0 4 | 2.3395 | 38.45 | 2 | 184.9 | 8.3 | 93.3 | 31.8 |
| 1 0 −5 | 2.3242 | 38.71 | 2 | 181.8 | 7.9 | 83.7 | 25.3 |
| 1 3 2 | 2.3057 | 39.03 | 2 | 117.6 | 3.2 | 53.5 | 10.2 |
| 2 −3 0 | 2.2726 | 39.63 | 2 | 264.4 | 15.9 | 98.5 | 33.5 |
| 3 0 −3 | 2.2645 | 39.77 | 2 | 244.0 | 13.4 | 95.0 | 31.0 |
| 1 0 5 | 2.2625 | 39.81 | 2 | 125.1 | 3.5 | 55.0 | 10.4 |
| 1 1 −5 | 2.2577 | 39.90 | 2 | 136.1 | 4.1 | 68.1 | 15.9 |
| 2 −3 1 | 2.2367 | 40.29 | 2 | 148.3 | 4.8 | 71.9 | 17.4 |
| 2 2 3 | 2.2362 | 40.30 | 2 | 170.3 | 6.4 | 56.3 | 10.6 |
| 2 3 0 | 2.2262 | 40.49 | 2 | 68.0 | 1.0 | 52.0 | 9.0 |
| 2 3 −1 | 2.2142 | 40.72 | 2 | 178.1 | 6.8 | 69.5 | 15.9 |
| 1 3 −3 | 2.2135 | 40.73 | 2 | 238.4 | 12.2 | 81.2 | 21.7 |
| 3 −2 1 | 2.2063 | 40.87 | 2 | 122.8 | 3.2 | 52.3 | 8.9 |
| 0 3 3 | 2.2034 | 40.93 | 2 | 147.3 | 4.6 | 58.6 | 11.2 |
| 1 −3 3 | 2.2024 | 40.94 | 2 | 85.3 | 1.5 | 49.0 | 7.8 |
| 3 1 −3 | 2.1860 | 41.27 | 2 | 178.0 | 6.6 | 49.7 | 8.0 |
| 2 3 1 | 2.1639 | 41.71 | 2 | 167.0 | 5.7 | 76.5 | 18.5 |
| −1 3 3 | 2.1488 | 42.01 | 2 | 122.1 | 3.0 | 67.8 | 14.3 |
| 2 2 −4 | 2.1240 | 42.53 | 2 | 251.2 | 12.3 | 82.9 | 21.0 |
| −3 2 2 | 2.1190 | 42.63 | 2 | 227.7 | 10.0 | 47.2 | 6.8 |
| 0 2 −5 | 2.1069 | 42.89 | 2 | 160.1 | 4.9 | 68.1 | 13.9 |
| 3 −2 2 | 2.0960 | 43.12 | 2 | 219.9 | 9.1 | 61.4 | 11.2 |
| −2 2 4 | 2.0809 | 43.45 | 2 | 151.2 | 4.2 | 70.9 | 14.8 |
| 2 1 −5 | 2.0460 | 44.23 | 2 | 61.3 | 0.7 | 60.7 | 10.5 |
| 0 2 5 | 2.0258 | 44.70 | 2 | 81.5 | 1.2 | 62.1 | 10.8 |
| −2 1 5 | 2.0188 | 44.86 | 2 | 170.1 | 5.0 | 92.4 | 23.7 |
| 4 0 0 | 1.9947 | 45.43 | 2 | 51.3 | 0.4 | 54.5 | 8.1 |
| 1 −4 0 | 1.9891 | 45.57 | 2 | 132.8 | 2.9 | 62.5 | 10.6 |
| 1 4 0 | 1.9680 | 46.08 | 2 | 223.6 | 8.1 | 60.5 | 9.7 |
| 0 1 −6 | 1.9582 | 46.33 | 2 | 127.0 | 2.6 | 56.4 | 8.4 |
| 4 0 1 | 1.9522 | 46.48 | 2 | 107.7 | 1.8 | 67.9 | 12.1 |
| 1 4 1 | 1.9249 | 47.18 | 2 | 94.3 | 1.4 | 61.6 | 9.7 |
| 3 2 3 | 1.8799 | 48.38 | 2 | 149.8 | 3.3 | 62.3 | 9.5 |
| −1 4 2 | 1.8699 | 48.65 | 2 | 154.2 | 3.4 | 63.1 | 9.6 |
| −2 4 1 | 1.8084 | 50.42 | 2 | 43.2 | 0.2 | 66.4 | 10.1 |
| 2 4 −1 | 1.7981 | 50.73 | 2 | 137.2 | 2.5 | 70.6 | 11.2 |
| 2 4 −2 | 1.7554 | 52.06 | 2 | 198.0 | 4.8 | 60.9 | 8.0 |
| 2 −1 6 | 1.7289 | 52.91 | 2 | 186.2 | 4.1 | 63.5 | 8.5 |
| 3 1 5 | 1.6834 | 54.46 | 2 | 94.1 | 1.0 | 63.6 | 8.1 |
| −4 1 4 | 1.6607 | 55.27 | 2 | 215.2 | 5.0 | 70.3 | 9.7 |
| 3 −3 4 | 1.6157 | 56.95 | 2 | 87.1 | 0.8 | 64.7 | 7.8 |
| 3 4 −1 | 1.6022 | 57.47 | 2 | 120.1 | 1.4 | 68.4 | 8.6 |
| 0 3 6 | 1.5757 | 58.53 | 2 | 202.0 | 3.8 | 96.2 | 16.6 |
| 4 3 −2 | 1.5644 | 58.99 | 2 | 97.2 | 0.9 | 69.1 | 8.5 |
| 5 −1 1 | 1.5514 | 59.54 | 2 | 109.8 | 1.1 | 86.0 | 12.9 |
| 5 1 1 | 1.5355 | 60.22 | 2 | 55.8 | 0.3 | 73.7 | 9.3 |
| 1 5 −3 | 1.5081 | 61.43 | 2 | 142.3 | 1.7 | 86.3 | 12.4 |
| 0 0 8 | 1.4960 | 61.98 | 2 | 108.1 | 1.0 | 92.9 | 14.2 |
| 3 4 3 | 1.4550 | 63.93 | 2 | 134.7 | 1.4 | 76.9 | 9.3 |
| 3 1 −7 | 1.4547 | 63.95 | 2 | 131.5 | 1.3 | 101.7 | 16.3 |
| 5 2 1 | 1.4534 | 64.01 | 2 | 111.0 | 1.0 | 83.4 | 10.9 |
| 5 −2 2 | 1.4429 | 64.53 | 2 | 116.8 | 1.0 | 97.3 | 14.7 |
| 1 5 −4 | 1.4390 | 64.73 | 2 | 86.6 | 0.6 | 73.6 | 8.4 |
| −4 1 6 | 1.4201 | 65.70 | 2 | 113.9 | 0.9 | 83.7 | 10.6 |
| 3 −5 0 | 1.4061 | 66.44 | 2 | 85.6 | 0.5 | 75.8 | 8.6 |
| 3 5 0 | 1.3785 | 67.94 | 2 | 173.6 | 2.0 | 75.0 | 8.1 |

### Limits

As a test, six supercells were drawn from the harmonic phonons' own distribution of displacements, with zero-point motion. This is the rms force that the harmonic constants miss in them, as a share of the whole, at the first of 100, 300 and 600 K where it passes 40%. The test's supercell is smaller than the phonons', and has harmonic constants of its own. A large share need not shift an element's mean frequency much.

| T (K) | All atoms of S15 | H | N | O | Na | Hg |
| --- | --- | --- | --- | --- | --- | --- |
| 100 | 27% | 51% | 22% | 30% | 33% | 22% |
| 300 | 41% | 43% | 27% | 49% | 54% | 43% |

Texture, absorption, anomalous scattering and diffuse scattering are left out. Neutrons are strongly absorbed by natural Hg, and that absorption is left out. In S15 41% of the rms force at 300 K isn't harmonic, so its values at that temperature and above are rough. For H in S15 51% of the rms force isn't harmonic at 100 K, so that element's motion is rough from there. No separate long-range electric term is added to the phonons, so the splitting of longitudinal from transverse optical modes is missing at Γ and rough near it. Ordinary hydrogen gives neutrons a large incoherent background, and the deuteride's strengths would differ.

## Local structure and the atoms' vibrations of polymorph S15

The phonons here are calculated in the learned interatomic potential that was used for the structure search.

Total scattering and X-ray absorption fine structure see distances between atoms, blurred by vibration. Neighbours tend to move together, so the blur is less than their separate motions would give. For two atoms joined by the unit vector d, the mean square relative displacement is σ² = d·U₁·d + d·U₂·d − 2⟨(d·u₁)(d·u₂)⟩, where U is an atom's own mean square displacement and the last term is summed over all the phonons with their phases.

### Polymorph S15

The phonons are the learned potential's, from a supercell of 3534 atoms and a mesh of 8×8×4 wave vectors. Distances are those of its static structure, with no thermal expansion.

#### Near contacts

Each row is a set of contacts that symmetry makes equal, in the first shell of its two elements. Two elements are listed if their shortest distance is within 1.25 times the larger of their nearest-neighbour distances. A shell ends at the widest gap in their distances that begins within 1.35 times the shortest. σ² is in Å². The last column is the share of the two atoms' separate motion at 300 K that their moving together removes.

| Pair | Length (Å) | In the primitive cell | σ² at 20 K | σ² at 100 K | σ² at 200 K | σ² at 300 K | σ² at 450 K | σ² at 600 K | Correlation |
| --- | --- | --- | --- | --- | --- | --- | --- | --- | --- |
| H–O | 0.971 | 1 | 0.0049 | 0.0049 | 0.0049 | 0.0049 | 0.0049 | 0.0049 | 90% |
| H–O | 0.984 | 1 | 0.0053 | 0.0053 | 0.0053 | 0.0053 | 0.0053 | 0.0053 | 88% |
| Na–H | 2.701 | 1 | 0.0234 | 0.0243 | 0.0274 | 0.0320 | 0.0404 | 0.0499 | 54% |
| Na–H | 2.713 | 1 | 0.0240 | 0.0254 | 0.0290 | 0.0341 | 0.0436 | 0.0540 | 45% |
| Na–H | 2.803 | 1 | 0.0215 | 0.0233 | 0.0278 | 0.0336 | 0.0434 | 0.0541 | 51% |
| Hg–H | 2.411 | 1 | 0.0121 | 0.0122 | 0.0124 | 0.0128 | 0.0137 | 0.0152 | 77% |
| Hg–H | 2.473 | 1 | 0.0129 | 0.0132 | 0.0138 | 0.0147 | 0.0164 | 0.0186 | 70% |
| Hg–H | 2.580 | 1 | 0.0139 | 0.0142 | 0.0150 | 0.0161 | 0.0183 | 0.0211 | 63% |
| N–O | 1.218 | 1 | 0.0016 | 0.0016 | 0.0016 | 0.0016 | 0.0016 | 0.0017 | 97% |
| N–O | 1.222 | 1 | 0.0016 | 0.0016 | 0.0016 | 0.0016 | 0.0017 | 0.0018 | 97% |
| N–O | 1.224 | 1 | 0.0016 | 0.0016 | 0.0016 | 0.0016 | 0.0016 | 0.0017 | 96% |
| N–O | 1.225 | 1 | 0.0016 | 0.0016 | 0.0016 | 0.0016 | 0.0017 | 0.0018 | 95% |
| N–O | 1.228 | 1 | 0.0016 | 0.0016 | 0.0016 | 0.0016 | 0.0016 | 0.0017 | 96% |
| N–O | 1.229 | 1 | 0.0016 | 0.0016 | 0.0016 | 0.0016 | 0.0017 | 0.0018 | 96% |
| N–O | 1.230 | 1 | 0.0016 | 0.0016 | 0.0016 | 0.0016 | 0.0017 | 0.0018 | 95% |
| N–O | 1.231 | 1 | 0.0016 | 0.0016 | 0.0017 | 0.0017 | 0.0018 | 0.0019 | 96% |
| N–O | 1.235 | 1 | 0.0016 | 0.0017 | 0.0017 | 0.0017 | 0.0018 | 0.0019 | 95% |
| N–O | 1.236 | 1 | 0.0016 | 0.0016 | 0.0016 | 0.0016 | 0.0017 | 0.0018 | 96% |
| N–O | 1.241 | 1 | 0.0017 | 0.0017 | 0.0017 | 0.0017 | 0.0018 | 0.0019 | 95% |
| N–O | 1.241 | 1 | 0.0016 | 0.0016 | 0.0017 | 0.0017 | 0.0018 | 0.0019 | 97% |
| N–O | 1.242 | 1 | 0.0017 | 0.0017 | 0.0017 | 0.0017 | 0.0018 | 0.0020 | 96% |
| N–O | 1.243 | 1 | 0.0016 | 0.0017 | 0.0017 | 0.0017 | 0.0017 | 0.0019 | 96% |
| N–O | 1.244 | 1 | 0.0017 | 0.0017 | 0.0017 | 0.0017 | 0.0018 | 0.0019 | 96% |
| N–O | 1.244 | 1 | 0.0017 | 0.0017 | 0.0017 | 0.0017 | 0.0018 | 0.0019 | 96% |
| N–O | 1.244 | 1 | 0.0017 | 0.0017 | 0.0017 | 0.0017 | 0.0017 | 0.0018 | 95% |
| N–O | 1.244 | 1 | 0.0017 | 0.0017 | 0.0018 | 0.0018 | 0.0019 | 0.0021 | 96% |
| N–O | 1.245 | 1 | 0.0017 | 0.0017 | 0.0017 | 0.0017 | 0.0018 | 0.0020 | 96% |
| N–O | 1.248 | 1 | 0.0017 | 0.0017 | 0.0017 | 0.0017 | 0.0018 | 0.0020 | 95% |
| N–O | 1.248 | 1 | 0.0017 | 0.0017 | 0.0017 | 0.0017 | 0.0018 | 0.0019 | 96% |
| N–O | 1.248 | 1 | 0.0017 | 0.0018 | 0.0018 | 0.0019 | 0.0020 | 0.0022 | 96% |
| N–O | 1.249 | 1 | 0.0017 | 0.0017 | 0.0017 | 0.0017 | 0.0018 | 0.0019 | 95% |
| N–O | 1.252 | 1 | 0.0017 | 0.0017 | 0.0017 | 0.0018 | 0.0018 | 0.0020 | 97% |
| N–O | 1.254 | 1 | 0.0017 | 0.0017 | 0.0018 | 0.0018 | 0.0019 | 0.0020 | 96% |
| N–O | 1.257 | 1 | 0.0018 | 0.0018 | 0.0018 | 0.0018 | 0.0019 | 0.0021 | 96% |
| N–O | 1.260 | 1 | 0.0017 | 0.0017 | 0.0017 | 0.0018 | 0.0018 | 0.0019 | 96% |
| N–O | 1.260 | 1 | 0.0018 | 0.0018 | 0.0018 | 0.0018 | 0.0019 | 0.0020 | 95% |
| N–O | 1.268 | 1 | 0.0018 | 0.0018 | 0.0019 | 0.0019 | 0.0020 | 0.0022 | 94% |
| N–O | 1.273 | 1 | 0.0018 | 0.0018 | 0.0018 | 0.0019 | 0.0020 | 0.0021 | 95% |
| N–O | 1.283 | 1 | 0.0019 | 0.0019 | 0.0020 | 0.0021 | 0.0022 | 0.0025 | 94% |
| N–O | 1.284 | 1 | 0.0019 | 0.0019 | 0.0019 | 0.0020 | 0.0021 | 0.0023 | 96% |
| N–O | 1.290 | 1 | 0.0020 | 0.0020 | 0.0020 | 0.0021 | 0.0022 | 0.0024 | 95% |
| N–O | 1.293 | 1 | 0.0020 | 0.0020 | 0.0020 | 0.0020 | 0.0022 | 0.0024 | 95% |
| N–O | 1.299 | 1 | 0.0020 | 0.0020 | 0.0020 | 0.0020 | 0.0021 | 0.0023 | 96% |
| N–O | 1.302 | 1 | 0.0020 | 0.0020 | 0.0020 | 0.0021 | 0.0022 | 0.0024 | 95% |
| Na–N | 2.863 | 1 | 0.0059 | 0.0074 | 0.0110 | 0.0152 | 0.0218 | 0.0286 | 62% |
| Na–N | 2.880 | 1 | 0.0061 | 0.0074 | 0.0110 | 0.0153 | 0.0219 | 0.0287 | 68% |
| Na–N | 2.906 | 1 | 0.0069 | 0.0096 | 0.0153 | 0.0217 | 0.0316 | 0.0416 | 59% |
| Na–N | 2.917 | 1 | 0.0063 | 0.0079 | 0.0120 | 0.0168 | 0.0241 | 0.0317 | 61% |
| Na–N | 2.918 | 1 | 0.0063 | 0.0080 | 0.0122 | 0.0171 | 0.0246 | 0.0323 | 59% |
| Na–N | 2.933 | 1 | 0.0071 | 0.0104 | 0.0171 | 0.0243 | 0.0355 | 0.0469 | 54% |
| Na–N | 3.043 | 1 | 0.0070 | 0.0103 | 0.0169 | 0.0240 | 0.0350 | 0.0462 | 47% |
| Na–N | 3.049 | 1 | 0.0079 | 0.0117 | 0.0194 | 0.0278 | 0.0408 | 0.0538 | 48% |
| Na–N | 3.055 | 1 | 0.0073 | 0.0115 | 0.0191 | 0.0274 | 0.0401 | 0.0530 | 41% |
| Na–N | 3.057 | 1 | 0.0078 | 0.0109 | 0.0179 | 0.0255 | 0.0372 | 0.0491 | 54% |
| Na–N | 3.118 | 1 | 0.0076 | 0.0112 | 0.0185 | 0.0265 | 0.0387 | 0.0511 | 51% |
| Na–N | 3.122 | 1 | 0.0093 | 0.0148 | 0.0255 | 0.0369 | 0.0543 | 0.0719 | 42% |
| Na–N | 3.129 | 1 | 0.0066 | 0.0091 | 0.0144 | 0.0203 | 0.0294 | 0.0387 | 59% |
| Na–N | 3.160 | 1 | 0.0065 | 0.0085 | 0.0130 | 0.0181 | 0.0261 | 0.0343 | 56% |
| Na–N | 3.219 | 1 | 0.0068 | 0.0090 | 0.0140 | 0.0196 | 0.0284 | 0.0374 | 53% |
| Na–N | 3.224 | 1 | 0.0066 | 0.0087 | 0.0135 | 0.0189 | 0.0274 | 0.0360 | 54% |
| Na–N | 3.307 | 1 | 0.0069 | 0.0093 | 0.0148 | 0.0209 | 0.0304 | 0.0400 | 53% |
| Na–N | 3.323 | 1 | 0.0074 | 0.0103 | 0.0166 | 0.0235 | 0.0342 | 0.0451 | 46% |
| Na–N | 3.330 | 1 | 0.0067 | 0.0095 | 0.0153 | 0.0216 | 0.0315 | 0.0414 | 58% |
| Na–N | 3.334 | 1 | 0.0084 | 0.0135 | 0.0231 | 0.0333 | 0.0490 | 0.0648 | 28% |
| Na–N | 3.338 | 1 | 0.0063 | 0.0081 | 0.0124 | 0.0173 | 0.0249 | 0.0327 | 55% |
| Na–N | 3.345 | 1 | 0.0092 | 0.0146 | 0.0250 | 0.0361 | 0.0531 | 0.0703 | 28% |
| Na–N | 3.358 | 1 | 0.0071 | 0.0099 | 0.0159 | 0.0224 | 0.0326 | 0.0430 | 43% |
| Na–N | 3.361 | 1 | 0.0069 | 0.0092 | 0.0144 | 0.0203 | 0.0294 | 0.0387 | 54% |
| Na–N | 3.370 | 1 | 0.0067 | 0.0088 | 0.0137 | 0.0193 | 0.0279 | 0.0367 | 50% |
| Na–N | 3.392 | 1 | 0.0066 | 0.0091 | 0.0143 | 0.0202 | 0.0294 | 0.0387 | 52% |
| Na–N | 3.410 | 1 | 0.0069 | 0.0095 | 0.0152 | 0.0215 | 0.0313 | 0.0412 | 47% |
| Na–N | 3.419 | 1 | 0.0074 | 0.0109 | 0.0179 | 0.0256 | 0.0374 | 0.0493 | 43% |
| Na–N | 3.455 | 1 | 0.0091 | 0.0150 | 0.0259 | 0.0374 | 0.0551 | 0.0729 | 21% |
| Na–N | 3.490 | 1 | 0.0084 | 0.0131 | 0.0222 | 0.0319 | 0.0469 | 0.0620 | 29% |
| Na–N | 3.566 | 1 | 0.0076 | 0.0108 | 0.0176 | 0.0250 | 0.0365 | 0.0482 | 43% |
| Na–O | 2.306 | 1 | 0.0064 | 0.0073 | 0.0103 | 0.0140 | 0.0200 | 0.0262 | 76% |
| Na–O | 2.324 | 1 | 0.0065 | 0.0073 | 0.0101 | 0.0136 | 0.0194 | 0.0253 | 69% |
| Na–O | 2.339 | 1 | 0.0064 | 0.0070 | 0.0093 | 0.0124 | 0.0175 | 0.0228 | 69% |
| Na–O | 2.356 | 1 | 0.0065 | 0.0073 | 0.0102 | 0.0139 | 0.0197 | 0.0258 | 69% |
| Na–O | 2.362 | 1 | 0.0074 | 0.0089 | 0.0133 | 0.0184 | 0.0266 | 0.0349 | 58% |
| Na–O | 2.373 | 1 | 0.0068 | 0.0081 | 0.0119 | 0.0164 | 0.0236 | 0.0309 | 65% |
| Na–O | 2.374 | 1 | 0.0065 | 0.0077 | 0.0112 | 0.0154 | 0.0220 | 0.0289 | 60% |
| Na–O | 2.378 | 1 | 0.0068 | 0.0078 | 0.0108 | 0.0146 | 0.0207 | 0.0271 | 65% |
| Na–O | 2.381 | 1 | 0.0072 | 0.0083 | 0.0118 | 0.0161 | 0.0230 | 0.0301 | 68% |
| Na–O | 2.386 | 1 | 0.0067 | 0.0077 | 0.0109 | 0.0149 | 0.0212 | 0.0278 | 67% |
| Na–O | 2.387 | 1 | 0.0079 | 0.0093 | 0.0138 | 0.0191 | 0.0275 | 0.0361 | 59% |
| Na–O | 2.387 | 1 | 0.0076 | 0.0094 | 0.0143 | 0.0200 | 0.0290 | 0.0381 | 59% |
| Na–O | 2.399 | 1 | 0.0082 | 0.0096 | 0.0141 | 0.0196 | 0.0283 | 0.0372 | 61% |
| Na–O | 2.399 | 1 | 0.0074 | 0.0089 | 0.0131 | 0.0182 | 0.0262 | 0.0344 | 67% |
| Na–O | 2.403 | 1 | 0.0074 | 0.0094 | 0.0145 | 0.0203 | 0.0294 | 0.0387 | 61% |
| Na–O | 2.411 | 1 | 0.0072 | 0.0087 | 0.0130 | 0.0180 | 0.0259 | 0.0340 | 68% |
| Na–O | 2.411 | 1 | 0.0079 | 0.0097 | 0.0148 | 0.0207 | 0.0300 | 0.0395 | 57% |
| Na–O | 2.418 | 1 | 0.0073 | 0.0088 | 0.0130 | 0.0180 | 0.0259 | 0.0340 | 62% |
| Na–O | 2.424 | 1 | 0.0073 | 0.0094 | 0.0146 | 0.0204 | 0.0296 | 0.0390 | 54% |
| Na–O | 2.427 | 1 | 0.0075 | 0.0090 | 0.0133 | 0.0184 | 0.0264 | 0.0347 | 65% |
| Na–O | 2.431 | 1 | 0.0077 | 0.0097 | 0.0149 | 0.0208 | 0.0301 | 0.0396 | 51% |
| Na–O | 2.435 | 1 | 0.0083 | 0.0105 | 0.0163 | 0.0229 | 0.0333 | 0.0439 | 55% |
| Na–O | 2.437 | 1 | 0.0077 | 0.0095 | 0.0144 | 0.0201 | 0.0290 | 0.0382 | 58% |
| Na–O | 2.454 | 1 | 0.0079 | 0.0105 | 0.0166 | 0.0235 | 0.0342 | 0.0450 | 47% |
| Na–O | 2.457 | 1 | 0.0084 | 0.0105 | 0.0162 | 0.0227 | 0.0330 | 0.0434 | 63% |
| Na–O | 2.469 | 1 | 0.0090 | 0.0118 | 0.0187 | 0.0264 | 0.0385 | 0.0508 | 64% |
| Na–O | 2.493 | 1 | 0.0085 | 0.0110 | 0.0171 | 0.0241 | 0.0351 | 0.0462 | 51% |
| Na–O | 2.507 | 1 | 0.0078 | 0.0104 | 0.0162 | 0.0228 | 0.0332 | 0.0437 | 52% |
| Na–O | 2.531 | 1 | 0.0094 | 0.0127 | 0.0205 | 0.0292 | 0.0426 | 0.0563 | 42% |
| Na–O | 2.544 | 1 | 0.0096 | 0.0136 | 0.0225 | 0.0323 | 0.0474 | 0.0626 | 37% |
| Na–O | 2.555 | 1 | 0.0097 | 0.0136 | 0.0223 | 0.0319 | 0.0468 | 0.0618 | 51% |
| Na–O | 2.568 | 1 | 0.0099 | 0.0139 | 0.0228 | 0.0327 | 0.0479 | 0.0633 | 40% |
| Na–O | 2.586 | 1 | 0.0109 | 0.0167 | 0.0284 | 0.0411 | 0.0605 | 0.0801 | 26% |
| Na–O | 2.595 | 1 | 0.0122 | 0.0187 | 0.0322 | 0.0466 | 0.0688 | 0.0912 | 41% |
| Na–O | 2.599 | 1 | 0.0135 | 0.0242 | 0.0432 | 0.0632 | 0.0936 | 0.1243 | 33% |
| Na–O | 2.611 | 1 | 0.0095 | 0.0136 | 0.0225 | 0.0322 | 0.0472 | 0.0624 | 33% |
| Na–O | 2.613 | 1 | 0.0131 | 0.0224 | 0.0396 | 0.0579 | 0.0857 | 0.1137 | 10% |
| Na–O | 2.624 | 1 | 0.0105 | 0.0169 | 0.0289 | 0.0418 | 0.0616 | 0.0815 | 26% |
| Na–O | 2.639 | 1 | 0.0145 | 0.0239 | 0.0422 | 0.0617 | 0.0914 | 0.1213 | 19% |
| Na–O | 2.661 | 1 | 0.0145 | 0.0267 | 0.0483 | 0.0708 | 0.1050 | 0.1395 | 29% |
| Na–O | 2.731 | 1 | 0.0134 | 0.0246 | 0.0440 | 0.0644 | 0.0955 | 0.1268 | 20% |
| Na–O | 2.813 | 1 | 0.0093 | 0.0160 | 0.0275 | 0.0398 | 0.0586 | 0.0776 | 28% |
| Na–O | 2.848 | 1 | 0.0116 | 0.0199 | 0.0349 | 0.0508 | 0.0750 | 0.0995 | 20% |
| Na–O | 2.884 | 1 | 0.0133 | 0.0256 | 0.0462 | 0.0677 | 0.1005 | 0.1334 | 7% |
| Na–O | 2.960 | 1 | 0.0155 | 0.0316 | 0.0581 | 0.0856 | 0.1273 | 0.1692 | 1% |
| Na–O | 2.993 | 1 | 0.0095 | 0.0165 | 0.0285 | 0.0412 | 0.0607 | 0.0804 | 23% |
| Hg–O | 1.999 | 1 | 0.0020 | 0.0020 | 0.0021 | 0.0024 | 0.0029 | 0.0036 | 94% |
| Hg–O | 2.086 | 1 | 0.0023 | 0.0024 | 0.0028 | 0.0034 | 0.0045 | 0.0057 | 92% |
| Hg–O | 2.091 | 1 | 0.0025 | 0.0027 | 0.0031 | 0.0038 | 0.0051 | 0.0065 | 89% |
| Hg–O | 2.113 | 1 | 0.0025 | 0.0027 | 0.0033 | 0.0041 | 0.0055 | 0.0070 | 89% |
| Hg–O | 2.160 | 1 | 0.0027 | 0.0030 | 0.0037 | 0.0047 | 0.0063 | 0.0081 | 83% |
| Hg–O | 2.228 | 1 | 0.0032 | 0.0036 | 0.0048 | 0.0064 | 0.0090 | 0.0116 | 85% |
| Hg–O | 2.239 | 1 | 0.0036 | 0.0043 | 0.0062 | 0.0084 | 0.0120 | 0.0157 | 82% |
| Hg–O | 2.287 | 1 | 0.0044 | 0.0059 | 0.0092 | 0.0129 | 0.0187 | 0.0246 | 73% |
| Hg–O | 2.295 | 1 | 0.0033 | 0.0038 | 0.0053 | 0.0072 | 0.0101 | 0.0131 | 82% |
| Hg–O | 2.372 | 1 | 0.0046 | 0.0068 | 0.0112 | 0.0159 | 0.0232 | 0.0306 | 63% |
| Hg–O | 2.376 | 1 | 0.0044 | 0.0058 | 0.0091 | 0.0127 | 0.0183 | 0.0241 | 77% |
| Hg–O | 2.429 | 1 | 0.0039 | 0.0052 | 0.0080 | 0.0111 | 0.0161 | 0.0211 | 70% |

Where a shell is narrow, a measurement sees its thermal σ² and the static variance of its lengths added together. By kind, and split at any gap of over 0.2 Å, these are:

| Pair | Contacts in the primitive cell | Mean length (Å) | Static variance (Å²) | Thermal σ² at 20 K (Å²) | At 300 K | Range of lengths (Å) | Range of σ² at 300 K |
| --- | --- | --- | --- | --- | --- | --- | --- |
| H–O | 2 | 0.978 | 0.0000 | 0.0051 | 0.0051 | 0.971 to 0.984 | 0.0049 to 0.0053 |
| Na–H | 3 | 2.739 | 0.0021 | 0.0230 | 0.0332 | 2.701 to 2.803 | 0.0320 to 0.0341 |
| Hg–H | 3 | 2.488 | 0.0049 | 0.0130 | 0.0145 | 2.411 to 2.580 | 0.0128 to 0.0161 |
| N–O | 36 | 1.251 | 0.0005 | 0.0017 | 0.0018 | 1.218 to 1.302 | 0.0016 to 0.0021 |
| Na–N | 31 | 3.206 | 0.0398 | 0.0072 | 0.0236 | 2.863 to 3.566 | 0.0152 to 0.0374 |
| Na–O | 46 | 2.515 | 0.0283 | 0.0091 | 0.0308 | 2.306 to 2.993 | 0.0124 to 0.0856 |
| Hg–O | 12 | 2.223 | 0.0167 | 0.0033 | 0.0078 | 1.999 to 2.429 | 0.0024 to 0.0159 |

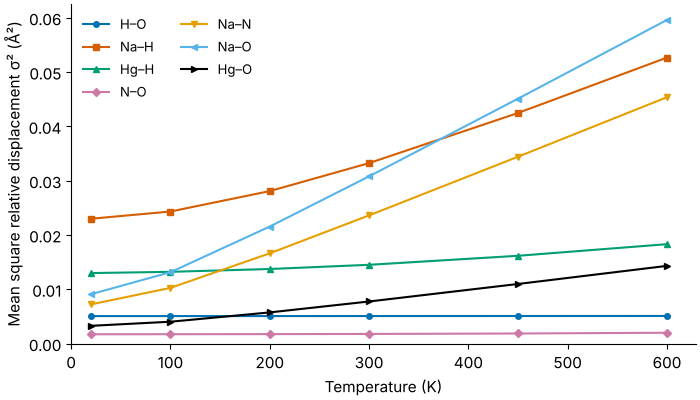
The mean σ² of each kind of near contact in S15. A stiff bond has a small value that rises slowly.

#### Pair distribution

Every pair within 13.5 Å adds a Gaussian of variance σ² at its distance. With ρᵢⱼ(r) the pairs of two elements per Å and per atom, each counted from both of its atoms, ρ the atoms per Å³ and w an element's weight, G(r) = Σ wᵢ·wⱼ·ρᵢⱼ(r)/(⟨w⟩²·r) − 4πr·ρ. Here ρ = 1/12.339. For X-rays w is taken as the atomic number, and for neutrons it is the natural element's scattering length in pymatgen's table. That length is negative for H, whose pairs with the other elements give negative peaks. At 300 K, in 1/Å²:

| r (Å) | X-rays | neutrons |
| --- | --- | --- |
| 1.20 | 0.50 | 5.11 |
| 1.30 | 0.15 | 4.11 |
| 1.40 | −1.40 | −1.32 |
| 1.50 | −1.53 | −1.54 |
| 1.60 | −1.63 | −1.65 |
| 1.70 | −1.73 | −1.78 |
| 1.80 | −1.83 | −1.88 |
| 1.90 | −1.85 | −1.93 |
| 2.00 | −1.03 | −1.60 |
| 2.10 | 0.50 | 0.22 |
| 2.20 | 1.01 | 1.41 |
| 2.30 | −0.19 | −1.16 |
| 2.40 | −0.25 | −1.33 |
| 2.50 | −0.31 | −1.43 |
| 2.60 | −0.29 | −1.34 |
| 2.70 | −0.09 | −0.89 |
| 2.80 | 0.51 | 0.05 |
| 2.90 | 0.66 | 0.69 |
| 3.00 | 0.13 | 0.72 |
| 3.10 | −0.26 | 0.77 |
| 3.20 | −0.43 | 0.87 |
| 3.30 | −0.50 | 0.89 |
| 3.40 | −0.58 | 0.71 |
| 3.50 | −0.66 | 0.36 |
| 3.60 | −0.43 | 0.07 |
| 3.70 | 0.15 | −0.06 |
| 3.80 | 0.07 | −0.17 |
| 3.90 | −0.73 | −0.28 |
| 4.00 | −0.67 | −0.07 |
| 4.10 | −0.33 | 0.13 |
| 4.20 | −0.18 | 0.14 |
| 4.30 | 0.13 | 0.20 |
| 4.40 | 0.32 | 0.27 |
| 4.50 | 0.42 | 0.36 |
| 4.60 | 0.50 | 0.45 |
| 4.70 | 0.55 | 0.49 |
| 4.80 | 0.55 | 0.47 |
| 4.90 | 0.52 | 0.41 |
| 5.00 | 0.41 | 0.31 |
| 5.10 | 0.14 | 0.17 |
| 5.20 | −0.28 | 0.01 |
| 5.30 | −0.69 | −0.14 |
| 5.40 | −0.88 | −0.26 |
| 5.50 | −0.63 | −0.33 |
| 5.60 | 0.09 | −0.32 |
| 5.70 | 0.87 | −0.27 |
| 5.80 | 1.13 | −0.26 |
| 5.90 | 0.77 | −0.29 |
| 6.00 | 0.15 | −0.36 |
| 6.10 | −0.44 | −0.47 |
| 6.20 | −0.86 | −0.61 |
| 6.30 | −1.06 | −0.69 |
| 6.40 | −1.00 | −0.64 |
| 6.50 | −0.74 | −0.46 |
| 6.60 | −0.38 | −0.22 |
| 6.70 | −0.07 | −0.04 |
| 6.80 | 0.09 | 0.02 |
| 6.90 | 0.09 | 0.00 |
| 7.00 | −0.01 | −0.01 |
| 7.10 | −0.10 | 0.07 |
| 7.20 | −0.05 | 0.18 |
| 7.30 | 0.18 | 0.26 |
| 7.40 | 0.47 | 0.34 |
| 7.50 | 0.67 | 0.41 |
| 7.60 | 0.76 | 0.51 |
| 7.70 | 0.83 | 0.64 |
| 7.80 | 0.92 | 0.79 |
| 7.90 | 0.98 | 0.92 |
| 8.00 | 0.93 | 0.95 |

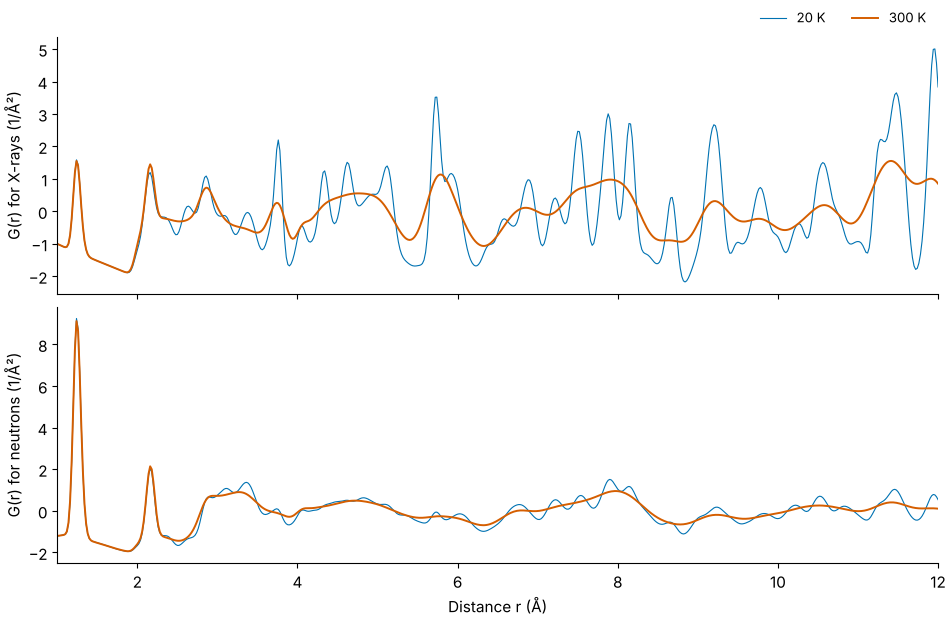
The reduced pair distribution function of S15 at 20 and 300 K, weighted for X-rays and for neutrons. The peaks' widths come from harmonic vibration alone, with no instrument's blur.

#### Kinetic energies and isotopes

An atom's kinetic energy K is half of its share of every mode's energy, and its mean force constant is its mass times its mean square angular frequency. K exceeds the classical 3kT/2 by an amount that, when hot, goes as the force constant over the mass, so among one element's sites the stiffest draws the heavy isotopes most. Modes too soft to count elsewhere are given their classical energy here. For a nominal isotope one unit heavier than the element's mean mass m, whether or not it has one, ln β = (K/kT − 3/2)/(m + 1), to first order in the mass. For the first site below at 300 K that is (162.959/25.852 − 1.5)/(1.01 + 1) = 2392.20×10⁻³. Between two phases at equilibrium the difference of their 1000 ln β is the vibrational part of the fractionation, per thousand. In the heaviest elements the nucleus's size matters more.

| Element | Atoms | Nearest neighbour (Å) | K at 20 K (meV) | K at 300 K | K at 600 K | Force constant (N/m) | 1000 ln β at 300 K | At 600 K |
| --- | --- | --- | --- | --- | --- | --- | --- | --- |
| H | 1 | 0.984 | 161.025 | 162.959 | 175.424 | 256 | 2392.20 | 942.66 |
| H | 1 | 0.971 | 160.573 | 163.633 | 178.383 | 281 | 2405.19 | 971.16 |
| N | 1 | 1.241 | 87.791 | 95.377 | 114.765 | 956 | 145.89 | 47.95 |
| N | 1 | 1.230 | 88.167 | 95.425 | 114.883 | 962 | 146.01 | 48.11 |
| N | 1 | 1.222 | 87.691 | 95.245 | 114.738 | 958 | 145.55 | 47.92 |
| N | 1 | 1.244 | 88.023 | 95.608 | 114.907 | 959 | 146.48 | 48.14 |
| N | 1 | 1.241 | 88.768 | 96.495 | 115.684 | 984 | 148.77 | 49.14 |
| N | 1 | 1.236 | 88.570 | 96.205 | 115.448 | 977 | 148.02 | 48.83 |
| N | 1 | 1.218 | 87.653 | 95.194 | 114.733 | 959 | 145.42 | 47.91 |
| N | 1 | 1.229 | 87.673 | 95.224 | 114.746 | 959 | 145.49 | 47.93 |
| N | 1 | 1.244 | 87.315 | 94.917 | 114.374 | 944 | 144.70 | 47.45 |
| N | 1 | 1.225 | 87.719 | 94.998 | 114.535 | 952 | 144.91 | 47.66 |
| N | 1 | 1.245 | 88.039 | 95.574 | 114.932 | 962 | 146.40 | 48.17 |
| N | 1 | 1.224 | 88.003 | 95.421 | 114.957 | 967 | 146.00 | 48.20 |
| O | 1 | 1.244 | 44.533 | 61.553 | 91.623 | 397 | 51.82 | 16.00 |
| O | 1 | 1.299 | 46.796 | 61.362 | 90.920 | 366 | 51.39 | 15.21 |
| O | 1 | 1.260 | 43.706 | 60.706 | 90.919 | 373 | 49.90 | 15.20 |
| O | 1 | 1.283 | 43.902 | 59.980 | 90.228 | 349 | 48.24 | 14.42 |
| O | 1 | 1.235 | 45.396 | 61.584 | 91.637 | 398 | 51.90 | 16.02 |
| O | 1 | 1.257 | 44.331 | 61.066 | 91.145 | 380 | 50.72 | 15.46 |
| O | 1 | 1.241 | 42.592 | 61.166 | 91.477 | 394 | 50.94 | 15.84 |
| O | 1 | 1.302 | 45.361 | 60.513 | 90.384 | 350 | 49.46 | 14.60 |
| O | 1 | 1.290 | 44.639 | 59.987 | 90.143 | 345 | 48.26 | 14.32 |
| O | 1 | 1.244 | 43.121 | 60.932 | 91.248 | 386 | 50.41 | 15.58 |
| O | 1 | 1.252 | 42.311 | 60.212 | 90.686 | 368 | 48.77 | 14.94 |
| O | 1 | 1.248 | 43.857 | 60.820 | 91.104 | 381 | 50.16 | 15.41 |
| O | 1 | 1.222 | 43.858 | 62.198 | 92.318 | 423 | 53.29 | 16.80 |
| O | 1 | 1.254 | 44.724 | 61.058 | 91.141 | 380 | 50.70 | 15.46 |
| O | 1 | 1.268 | 43.952 | 60.440 | 90.643 | 363 | 49.29 | 14.89 |
| O | 1 | 1.230 | 45.326 | 61.973 | 92.021 | 412 | 52.78 | 16.46 |
| O | 1 | 1.242 | 44.224 | 61.709 | 91.756 | 401 | 52.18 | 16.16 |
| O | 1 | 1.218 | 44.136 | 62.173 | 92.324 | 424 | 53.24 | 16.80 |
| O | 1 | 1.293 | 44.952 | 60.259 | 90.284 | 349 | 48.88 | 14.48 |
| O | 1 | 1.244 | 42.533 | 60.571 | 91.002 | 379 | 49.59 | 15.30 |
| O | 1 | 1.224 | 44.993 | 62.257 | 92.289 | 421 | 53.43 | 16.76 |
| O | 1 | 1.245 | 43.819 | 60.926 | 91.194 | 384 | 50.40 | 15.52 |
| O | 1 | 1.236 | 43.442 | 61.533 | 91.730 | 402 | 51.78 | 16.13 |
| O | 1 | 1.260 | 43.477 | 60.838 | 91.039 | 377 | 50.20 | 15.34 |
| O | 1 | 1.228 | 45.592 | 62.460 | 92.366 | 422 | 53.89 | 16.85 |
| O | 1 | 1.248 | 41.977 | 60.633 | 91.074 | 381 | 49.73 | 15.38 |
| O | 1 | 1.243 | 43.999 | 61.060 | 91.317 | 389 | 50.70 | 15.66 |
| O | 1 | 1.273 | 42.205 | 59.408 | 90.003 | 345 | 46.94 | 14.16 |
| O | 1 | 1.229 | 45.019 | 62.070 | 92.088 | 414 | 53.00 | 16.53 |
| O | 1 | 1.248 | 41.816 | 60.150 | 90.690 | 369 | 48.63 | 14.94 |
| O | 1 | 1.249 | 43.875 | 61.236 | 91.382 | 389 | 51.10 | 15.73 |
| O | 1 | 1.225 | 45.383 | 62.364 | 92.340 | 422 | 53.67 | 16.82 |
| O | 1 | 0.971 | 39.580 | 55.617 | 88.624 | 401 | 38.32 | 12.59 |
| O | 1 | 0.984 | 41.612 | 56.131 | 88.734 | 386 | 39.49 | 12.72 |
| O | 1 | 1.244 | 42.834 | 60.854 | 91.214 | 386 | 50.24 | 15.54 |
| O | 1 | 1.241 | 44.184 | 61.255 | 91.442 | 392 | 51.15 | 15.80 |
| O | 1 | 1.284 | 44.636 | 60.537 | 90.548 | 358 | 49.51 | 14.78 |
| O | 1 | 1.231 | 45.535 | 62.431 | 92.313 | 419 | 53.82 | 16.79 |
| Na | 1 | 2.306 | 15.104 | 40.958 | 78.666 | 41 | 3.52 | 0.89 |
| Na | 1 | 2.356 | 16.268 | 41.287 | 78.834 | 47 | 4.05 | 1.03 |
| Na | 1 | 2.387 | 14.725 | 40.868 | 78.620 | 39 | 3.37 | 0.86 |
| Na | 1 | 2.339 | 15.610 | 41.175 | 78.779 | 45 | 3.87 | 0.99 |
| Na | 1 | 2.324 | 16.261 | 41.314 | 78.848 | 47 | 4.09 | 1.04 |
| Na | 1 | 2.378 | 15.225 | 41.059 | 78.719 | 43 | 3.68 | 0.94 |
| Hg | 1 | 2.091 | 7.810 | 39.807 | 78.095 | 175 | 0.20 | 0.05 |
| Hg | 1 | 1.999 | 7.942 | 40.056 | 78.237 | 222 | 0.25 | 0.07 |
| Hg | 1 | 2.160 | 7.583 | 39.617 | 77.990 | 140 | 0.16 | 0.04 |
| Hg | 1 | 2.228 | 7.344 | 39.586 | 77.973 | 135 | 0.16 | 0.04 |

### Limits

As a test, six supercells were drawn from the harmonic phonons' own distribution of displacements, with zero-point motion. This is the rms force that the harmonic constants miss in them, as a share of the whole, at the first of 100, 300 and 600 K where it passes 40%. The test's supercell is smaller than the phonons', and has harmonic constants of its own. A large share need not shift an element's mean frequency much.

| T (K) | All atoms of S15 | H | N | O | Na | Hg |
| --- | --- | --- | --- | --- | --- | --- |
| 100 | 27% | 51% | 22% | 30% | 33% | 22% |
| 300 | 41% | 43% | 27% | 49% | 54% | 43% |

The motion is harmonic, so the peaks are symmetric. These values have no error bar of their own. In S15 41% of the rms force at 300 K isn't harmonic, so its values at that temperature and above are rough. For H in S15 51% of the rms force isn't harmonic at 100 K, so that element's motion is rough from there. No separate long-range electric term is added to the phonons, so the splitting of longitudinal from transverse optical modes is missing at Γ and rough near it. The Na–O shell has no clear end, as the next distance after 2.993 Å is 3.145 Å. A shell ends at the widest gap in its distances that begins within 1.35 times the shortest. For loose contacts a small change of structure can move that end far, so their counts and means can't be compared between polymorphs. The Na–H contacts stop at 2.803 Å, and the next is at 3.940 Å. The Hg–H contacts stop at 2.580 Å, and the next is at 4.711 Å. Neutrons are strongly absorbed by natural Hg, and that absorption is left out. Hydrogen's ln β is rough, since it is first order in a mass that doubles.
